# Simulated properties of ZrTa2In3F23, polymorph S6

The nominal charges in ZrTa2In3F23 are Zr +4, Ta +5, In +3 and F -1. A structure search gave the polymorphs and their orderings their names. “The learned potential” is the interatomic potential of that search. Our DFT code, like VASP, is a plane-wave DFT code. These logs supplement a report on the compound, whose other calculations supply the inputs that aren't derived here.

S6, an ordered state, as relaxed in r²SCAN+rVV10 with no U, in fractional coordinates:
P1; a 5.301, b 9.882, c 15.904, α 81.2, β 82.4, γ 87.0
Zr 0.788 0.188 0.672
Zr 0.298 0.658 0.674
Ta 0.139 0.601 0.122
Ta 0.393 0.390 0.376
Ta 0.596 0.112 0.119
Ta 0.874 0.885 0.380
In 0.622 0.472 0.982
In 0.814 0.506 0.546
In 0.191 0.318 0.835
In 0.165 0.951 0.975
In 0.298 0.047 0.542
In 0.729 0.821 0.826
F 0.010 0.782 0.051
F 0.310 0.613 0.993
F 0.468 0.420 0.878
F 0.283 0.135 0.909
F 0.945 0.357 0.942
F 0.879 0.532 0.062
F 0.053 0.452 0.206
F 0.414 0.704 0.134
F 0.151 0.857 0.301
F 0.918 0.705 0.449
F 0.663 0.015 0.765
F 0.015 0.633 0.603
F 0.594 0.528 0.690
F 0.999 0.362 0.640
F 0.110 0.303 0.358
F 0.938 0.692 0.202
F 0.169 0.453 0.476
F 0.448 0.254 0.738
F 0.118 0.507 0.763
F 0.907 0.226 0.788
F 0.327 0.561 0.316
F 0.669 0.462 0.427
F 0.486 0.630 0.551
F 0.423 0.454 0.109
F 0.851 0.224 0.132
F 0.042 0.898 0.869
F 0.792 0.632 0.896
F 0.520 0.870 0.938
F 0.820 0.053 0.016
F 0.730 0.953 0.176
F 0.360 0.156 0.207
F 0.610 0.334 0.287
F 0.465 0.214 0.452
F 0.608 0.941 0.470
F 0.600 0.331 0.584
F 0.105 0.061 0.672
F 0.328 0.848 0.607
F 0.327 0.010 0.080
F 0.497 0.256 0.029
F 0.626 0.806 0.335
F 0.979 0.765 0.728
F 0.597 0.066 0.610
F 0.446 0.743 0.768
F 0.819 0.061 0.323
F 0.103 0.952 0.455
F 0.994 0.183 0.539
Zr has 7 or 8 F at 1.99–2.25 Å; Ta has 6 or 7 F at 1.84–2.11 Å; In has 6 to 8 F at 2.04–2.46 Å.
By those neighbours, no two Zr share an anion; no two Ta share an anion; the In polyhedra share corners with one another and form isolated groups and sheets. All the bonds between cations and anions together form sheets.

A calculation below may use another cell or other axes, or relax the structure again.

## Charges and bonding of ZrTa2In3F23 in polymorph S6

It is one ordered structure, in space group P1.

Bader's analysis divides space at the surfaces across which the electron density has no gradient, so that each nucleus has a basin. The basins were found in the density of all electrons, rebuilt from the projector-augmented waves, with the weights of Yu and Trinkle in critic2. The smooth valence density was then added up in them, since a grid can't resolve the cusps at the nuclei.

The cell has 58 atoms, and these vectors in Å, which fix the axes x, y and z and all fractional coordinates: a₁ = (5.3008, 0.0103, 0.0121); a₂ = (0.5012, 9.8683, 0.1273); a₃ = (2.0681, 2.1193, 15.6256). The density is that of r²SCAN+rVV10 in VASP at 600 eV, on a 3×2×1 mesh of k-points, and is tabulated on a grid of 80×144×240 points.

```
       N       E                     dE             d eps       ncg     rms          rms(c)
DAV:   1    -0.706313869479E+03   -0.70631E+03   -0.34512E+01  4376   0.987E+01    0.964E+01
DAV:   2    -0.705380931686E+03    0.93294E+00   -0.55998E+00  4576   0.374E+01    0.677E+01
DAV:   3    -0.705413592475E+03   -0.32661E-01   -0.28232E+00  4408   0.332E+01    0.851E+00
DAV:   4    -0.705285913579E+03    0.12768E+00   -0.84946E-01  4544   0.164E+01    0.185E+00
DAV:   5    -0.705293510697E+03   -0.75971E-02   -0.12529E-01  4672   0.264E+00    0.859E-01
DAV:   6    -0.705293561668E+03   -0.50970E-04   -0.19356E-02  4664   0.126E+00    0.672E-01
DAV:   7    -0.705293559817E+03    0.18510E-05   -0.47891E-03  4672   0.699E-01    0.350E-01
DAV:   8    -0.705293548146E+03    0.11671E-04   -0.20893E-03  4608   0.391E-01    0.119E-01
DAV:   9    -0.705293593338E+03   -0.45192E-04   -0.86391E-04  4440   0.202E-01    0.137E-01
DAV:  10    -0.705293584851E+03    0.84868E-05   -0.91201E-05  2240   0.100E-01
   1 F= -.70529358E+03 E0= -.70529358E+03  d E =-.299258E-14
```

This is critic2's table, with the atoms in order of atomic number. Volumes are in bohr³, each of 0.14818 Å³. The last column has the valence electrons in each basin, and the columns cp, ncp and mult, which label the sites, aren't used. Nor are Pop and Lap, the sums of the whole density and its Laplacian, which the cusps spoil.

```
* Integrated atomic properties
# Integrable properties 1 to 4
# Id   cp   ncp   Name  Z   mult     Volume            Pop             Lap          electrons
  1    1    1      F    9   --   9.36115041E+01  9.68427678E+00  1.62670531E-01  7.71624902E+00
  2    2    2      F    9   --   9.55228201E+01  9.68587057E+00  1.38528590E-02  7.73055027E+00
  3    3    3      F    9   --   1.04893000E+02  9.66994837E+00  4.68293616E-02  7.74376086E+00
  4    4    4      F    9   --   1.03891240E+02  9.69139787E+00  7.64771224E-02  7.73593406E+00
  5    5    5      F    9   --   1.03906696E+02  9.69442465E+00  4.74492338E-02  7.74038622E+00
  6    6    6      F    9   --   9.35392956E+01  9.68625592E+00  6.51138100E-02  7.71483889E+00
  7    7    7      F    9   --   1.02506635E+02  9.61007771E+00 -6.40427670E-02  7.61929130E+00
  8    8    8      F    9   --   1.15277685E+02  9.64137156E+00  1.38013344E-01  7.63674176E+00
  9    9    9      F    9   --   1.16759621E+02  9.58598295E+00 -4.37554598E-01  7.60408268E+00
  10   10   10     F    9   --   1.02970210E+02  9.64436910E+00 -1.45707841E-01  7.70773983E+00
  11   11   11     F    9   --   9.92015588E+01  9.74480151E+00 -1.86655349E-01  7.74012181E+00
  12   12   12     F    9   --   9.30798296E+01  9.72041104E+00  2.75277316E-02  7.73205335E+00
  13   13   13     F    9   --   9.55336553E+01  9.68198735E+00  5.58256536E-01  7.72896918E+00
  14   14   14     F    9   --   8.85775425E+01  9.73176509E+00 -9.98227274E-01  7.73773664E+00
  15   15   15     F    9   --   1.09698768E+02  9.59000742E+00  1.18433522E-01  7.60835867E+00
  16   16   16     F    9   --   1.09142941E+02  9.57518746E+00  2.71657785E-01  7.61358613E+00
  17   17   17     F    9   --   9.02114701E+01  9.70449648E+00 -3.65736056E-02  7.72085008E+00
  18   18   18     F    9   --   9.15028186E+01  9.74991603E+00  5.23138650E-01  7.73747522E+00
  19   19   19     F    9   --   9.61608827E+01  9.75234650E+00 -1.19089288E-01  7.73230633E+00
  20   20   20     F    9   --   1.03841802E+02  9.67572918E+00  1.56155983E+00  7.74500379E+00
  21   21   21     F    9   --   1.15741652E+02  9.66123677E+00  9.88226616E-02  7.61373470E+00
  22   22   22     F    9   --   1.02249777E+02  9.63005983E+00 -1.00758919E+00  7.71126197E+00
  23   23   23     F    9   --   9.94664140E+01  9.75013411E+00 -3.30247533E-01  7.73033732E+00
  24   24   24     F    9   --   9.12958412E+01  9.69546582E+00  4.10761126E-01  7.70791319E+00
  25   25   25     F    9   --   1.13554210E+02  9.58747160E+00  2.68638435E-01  7.61158267E+00
  26   26   26     F    9   --   1.08163358E+02  9.67859062E+00 -7.38337329E-02  7.74408640E+00
  27   27   27     F    9   --   1.03716675E+02  9.77380714E+00 -9.63335967E-02  7.73805372E+00
  28   28   28     F    9   --   1.01455468E+02  9.70603928E+00 -2.27721938E-01  7.73576255E+00
  29   29   29     F    9   --   9.91075361E+01  9.67898975E+00  4.35672624E-01  7.72862784E+00
  30   30   30     F    9   --   1.07338148E+02  9.56935737E+00 -6.64226172E-01  7.60385301E+00
  31   31   31     F    9   --   1.20829705E+02  9.54443589E+00 -2.47474230E-01  7.59506933E+00
  32   32   32     F    9   --   1.08369991E+02  9.70946760E+00 -3.75484628E-01  7.59450759E+00
  33   33   33     F    9   --   9.67324319E+01  9.73402678E+00 -2.75516186E-01  7.71570638E+00
  34   34   34     F    9   --   9.73043706E+01  9.65399461E+00  8.58173948E-02  7.71933040E+00
  35   35   35     F    9   --   8.68918256E+01  9.76766005E+00  8.41081452E-01  7.73246694E+00
  36   36   36     F    9   --   9.85836041E+01  9.71450479E+00  8.57936332E-01  7.73180086E+00
  37   37   37     F    9   --   9.54125100E+01  9.73113546E+00  1.30433418E-01  7.72754097E+00
  38   38   38     F    9   --   1.03205047E+02  9.69217420E+00  3.07891209E-01  7.71832031E+00
  39   39   39     F    9   --   9.36189590E+01  9.74272274E+00 -1.20736265E-01  7.70386437E+00
  40   40   40     F    9   --   1.14172455E+02  9.62405300E+00  5.02687590E-02  7.59888819E+00
  41   41   41     F    9   --   9.81568714E+01  9.71762804E+00  1.01000848E-01  7.74229224E+00
  42   42   42     F    9   --   9.44677318E+01  9.66853243E+00 -3.55056687E-01  7.73401147E+00
  43   43   43     F    9   --   1.07973333E+02  9.79226481E+00  4.02967808E-03  7.74854011E+00
  44   44   44     F    9   --   1.16413382E+02  9.57469910E+00  2.69970315E-02  7.63001170E+00
  45   45   45     F    9   --   1.12336826E+02  9.74444310E+00  6.84795602E-02  7.73361518E+00
  46   46   46     F    9   --   9.18636288E+01  9.65815187E+00 -7.55744648E-01  7.73326423E+00
  47   47   47     Zr   40  --   6.26047186E+01  4.06324120E+01 -1.23000623E+00  9.08995618E+00
  48   48   48     Zr   40  --   6.60777516E+01  3.57736596E+01  9.88457426E-03  9.09504253E+00
  49   49   49     In   49  --   7.33544278E+01  4.52560505E+01 -2.85649746E-01  1.07534341E+01
  50   50   50     In   49  --   7.06484158E+01  5.19125269E+01  1.59152605E+00  1.07434554E+01
  51   51   51     In   49  --   7.52206660E+01  4.51408938E+01 -4.41751128E-02  1.07577705E+01
  52   52   52     In   49  --   7.52702286E+01  5.16816257E+01 -1.23946419E+00  1.07627588E+01
  53   53   53     In   49  --   7.52209796E+01  4.73296624E+01  4.37734231E-01  1.07430117E+01
  54   54   54     In   49  --   7.55252053E+01  4.49774559E+01  3.21000323E-02  1.07606357E+01
  55   55   55     Ta   73  --   5.89065454E+01  6.73669210E+01 -1.65236996E-01  9.79472444E+00
  56   56   56     Ta   73  --   6.09742143E+01  6.62238347E+01 -4.97139474E-03  9.78779391E+00
  57   57   57     Ta   73  --   6.10978551E+01  6.63921296E+01  9.54556759E-02  9.79278268E+00
  58   58   58     Ta   73  --   6.10063888E+01  6.72004778E+01  2.18077768E-02  9.78815305E+00
------------------------------------------------------------------------------------------------
  Sum                            5.50415912E+03  1.07520932E+03  6.30582392E-13  4.75999999E+02
```

critic2 took 12.4 s, reading the grids included, with 16 threads (AMD EPYC).

The basins hold 476.000 of the cell's 476 valence electrons, and fill 815.63 of its 815.63 Å³. An atom's charge is the valence count that the calculation gives it, less the electrons N in its basin. Its radius is that of a sphere of the basin's volume.

| Site | Atoms | Fractional position | Valence | N | Charge (e) | Volume (Å³) | Radius (Å) |
| --- | --- | --- | --- | --- | --- | --- | --- |
| Zr1 | 1 | 0.788 0.188 0.672 | 12 | 9.090 | +2.910 | 9.28 | 1.30 |
| Zr2 | 1 | 0.298 0.658 0.674 | 12 | 9.095 | +2.905 | 9.79 | 1.33 |
| Ta1 | 1 | 0.139 0.601 0.122 | 13 | 9.795 | +3.205 | 8.73 | 1.28 |
| Ta2 | 1 | 0.393 0.390 0.376 | 13 | 9.788 | +3.212 | 9.04 | 1.29 |
| Ta3 | 1 | 0.596 0.112 0.119 | 13 | 9.793 | +3.207 | 9.05 | 1.29 |
| Ta4 | 1 | 0.874 0.885 0.380 | 13 | 9.788 | +3.212 | 9.04 | 1.29 |
| In1 | 1 | 0.622 0.472 0.982 | 13 | 10.753 | +2.247 | 10.87 | 1.37 |
| In2 | 1 | 0.814 0.506 0.546 | 13 | 10.743 | +2.257 | 10.47 | 1.36 |
| In3 | 1 | 0.191 0.318 0.835 | 13 | 10.758 | +2.242 | 11.15 | 1.39 |
| In4 | 1 | 0.165 0.951 0.975 | 13 | 10.763 | +2.237 | 11.15 | 1.39 |
| In5 | 1 | 0.298 0.047 0.542 | 13 | 10.743 | +2.257 | 11.15 | 1.39 |
| In6 | 1 | 0.729 0.821 0.826 | 13 | 10.761 | +2.239 | 11.19 | 1.39 |
| F1 | 1 | 0.010 0.782 0.051 | 7 | 7.716 | -0.716 | 13.87 | 1.49 |
| F2 | 1 | 0.310 0.614 0.993 | 7 | 7.731 | -0.731 | 14.16 | 1.50 |
| F3 | 1 | 0.468 0.420 0.878 | 7 | 7.744 | -0.744 | 15.54 | 1.55 |
| F4 | 1 | 0.283 0.135 0.909 | 7 | 7.736 | -0.736 | 15.40 | 1.54 |
| F5 | 1 | 0.945 0.357 0.942 | 7 | 7.740 | -0.740 | 15.40 | 1.54 |
| F6 | 1 | 0.879 0.532 0.062 | 7 | 7.715 | -0.715 | 13.86 | 1.49 |
| F7 | 1 | 0.053 0.452 0.206 | 7 | 7.619 | -0.619 | 15.19 | 1.54 |
| F8 | 1 | 0.414 0.704 0.134 | 7 | 7.637 | -0.637 | 17.08 | 1.60 |
| F9 | 1 | 0.151 0.857 0.301 | 7 | 7.604 | -0.604 | 17.30 | 1.60 |
| F10 | 1 | 0.918 0.705 0.449 | 7 | 7.708 | -0.708 | 15.26 | 1.54 |
| F11 | 1 | 0.663 0.015 0.765 | 7 | 7.740 | -0.740 | 14.70 | 1.52 |
| F12 | 1 | 0.015 0.633 0.603 | 7 | 7.732 | -0.732 | 13.79 | 1.49 |
| F13 | 1 | 0.594 0.528 0.690 | 7 | 7.729 | -0.729 | 14.16 | 1.50 |
| F14 | 1 | 0.999 0.362 0.640 | 7 | 7.738 | -0.738 | 13.13 | 1.46 |
| F15 | 1 | 0.110 0.303 0.358 | 7 | 7.608 | -0.608 | 16.26 | 1.57 |
| F16 | 1 | 0.938 0.692 0.202 | 7 | 7.614 | -0.614 | 16.17 | 1.57 |
| F17 | 1 | 0.169 0.453 0.476 | 7 | 7.721 | -0.721 | 13.37 | 1.47 |
| F18 | 1 | 0.448 0.254 0.738 | 7 | 7.737 | -0.737 | 13.56 | 1.48 |
| F19 | 1 | 0.118 0.507 0.763 | 7 | 7.732 | -0.732 | 14.25 | 1.50 |
| F20 | 1 | 0.907 0.226 0.788 | 7 | 7.745 | -0.745 | 15.39 | 1.54 |
| F21 | 1 | 0.327 0.561 0.316 | 7 | 7.614 | -0.614 | 17.15 | 1.60 |
| F22 | 1 | 0.669 0.462 0.427 | 7 | 7.711 | -0.711 | 15.15 | 1.54 |
| F23 | 1 | 0.486 0.630 0.551 | 7 | 7.730 | -0.730 | 14.74 | 1.52 |
| F24 | 1 | 0.423 0.454 0.109 | 7 | 7.708 | -0.708 | 13.53 | 1.48 |
| F25 | 1 | 0.851 0.224 0.132 | 7 | 7.612 | -0.612 | 16.83 | 1.59 |
| F26 | 1 | 0.042 0.898 0.869 | 7 | 7.744 | -0.744 | 16.03 | 1.56 |
| F27 | 1 | 0.792 0.632 0.896 | 7 | 7.738 | -0.738 | 15.37 | 1.54 |
| F28 | 1 | 0.520 0.870 0.938 | 7 | 7.736 | -0.736 | 15.03 | 1.53 |
| F29 | 1 | 0.820 0.053 0.016 | 7 | 7.729 | -0.729 | 14.69 | 1.52 |
| F30 | 1 | 0.730 0.953 0.176 | 7 | 7.604 | -0.604 | 15.91 | 1.56 |
| F31 | 1 | 0.360 0.156 0.207 | 7 | 7.595 | -0.595 | 17.91 | 1.62 |
| F32 | 1 | 0.610 0.334 0.287 | 7 | 7.595 | -0.595 | 16.06 | 1.57 |
| F33 | 1 | 0.465 0.214 0.452 | 7 | 7.716 | -0.716 | 14.33 | 1.51 |
| F34 | 1 | 0.608 0.941 0.470 | 7 | 7.719 | -0.719 | 14.42 | 1.51 |
| F35 | 1 | 0.600 0.331 0.584 | 7 | 7.732 | -0.732 | 12.88 | 1.45 |
| F36 | 1 | 0.105 0.061 0.672 | 7 | 7.732 | -0.732 | 14.61 | 1.52 |
| F37 | 1 | 0.328 0.848 0.607 | 7 | 7.728 | -0.728 | 14.14 | 1.50 |
| F38 | 1 | 0.327 0.010 0.080 | 7 | 7.718 | -0.718 | 15.29 | 1.54 |
| F39 | 1 | 0.497 0.256 0.029 | 7 | 7.704 | -0.704 | 13.87 | 1.49 |
| F40 | 1 | 0.626 0.806 0.335 | 7 | 7.599 | -0.599 | 16.92 | 1.59 |
| F41 | 1 | 0.979 0.765 0.728 | 7 | 7.742 | -0.742 | 14.55 | 1.51 |
| F42 | 1 | 0.597 0.066 0.610 | 7 | 7.734 | -0.734 | 14.00 | 1.50 |
| F43 | 1 | 0.446 0.743 0.768 | 7 | 7.748 | -0.748 | 16.00 | 1.56 |
| F44 | 1 | 0.819 0.061 0.323 | 7 | 7.630 | -0.630 | 17.25 | 1.60 |
| F45 | 1 | 0.103 0.952 0.455 | 7 | 7.734 | -0.734 | 16.65 | 1.58 |
| F46 | 1 | 0.994 0.183 0.539 | 7 | 7.733 | -0.733 | 13.61 | 1.48 |

For an error bar the charges were found again in r²SCAN with lighter settings: 500 eV, a 2×1×1 mesh, a grid of 64×120×192 points and no rVV10.

```
* Integrated atomic properties
# Integrable properties 1 to 4
# Id   cp   ncp   Name  Z   mult     Volume            Pop             Lap          electrons
  1    1    1      F    9   --   9.38217658E+01  9.66507072E+00  3.02121837E+00  7.71825095E+00
  2    2    2      F    9   --   9.56164771E+01  9.64521913E+00  4.61869067E-01  7.73123239E+00
  3    3    3      F    9   --   1.04599145E+02  9.65221193E+00 -1.82095222E-02  7.74372319E+00
  4    4    4      F    9   --   1.04084331E+02  9.70851515E+00 -2.52946165E-01  7.73761024E+00
  5    5    5      F    9   --   1.03548759E+02  9.69990815E+00 -5.16274174E-02  7.74019973E+00
  6    6    6      F    9   --   9.33961193E+01  9.86885942E+00 -2.27110525E-01  7.71457306E+00
  7    7    7      F    9   --   1.02339803E+02  9.51260439E+00  5.38970738E-01  7.61814266E+00
  8    8    8      F    9   --   1.15323808E+02  9.50706748E+00 -3.73164484E-02  7.63572932E+00
  9    9    9      F    9   --   1.16476746E+02  9.58997315E+00  2.64702844E+00  7.60216290E+00
  10   10   10     F    9   --   1.02961161E+02  9.64701898E+00  9.52720784E-01  7.70833556E+00
  11   11   11     F    9   --   9.95069210E+01  9.72282869E+00 -3.04820086E-02  7.74178545E+00
  12   12   12     F    9   --   9.27058083E+01  9.86896179E+00 -7.60764513E-01  7.73267770E+00
  13   13   13     F    9   --   9.55538530E+01  9.65007029E+00  2.37688261E-01  7.72872493E+00
  14   14   14     F    9   --   8.85639493E+01  9.71886354E+00 -2.60583438E-01  7.73867947E+00
  15   15   15     F    9   --   1.09340126E+02  9.56277315E+00  3.49668753E-01  7.60643907E+00
  16   16   16     F    9   --   1.08910282E+02  9.92745877E+00  8.78991461E-01  7.61219108E+00
  17   17   17     F    9   --   9.00016360E+01  9.65989164E+00 -1.58138980E+00  7.72023702E+00
  18   18   18     F    9   --   9.13381531E+01  9.59879649E+00  6.64802307E-01  7.73787628E+00
  19   19   19     F    9   --   9.61590815E+01  9.63228789E+00 -2.53809965E-01  7.73346560E+00
  20   20   20     F    9   --   1.03558985E+02  9.78080934E+00  2.77572114E-01  7.74514664E+00
  21   21   21     F    9   --   1.15740217E+02  9.61993351E+00 -3.67971901E-01  7.61226632E+00
  22   22   22     F    9   --   1.02331861E+02  9.69181707E+00 -6.93020819E-01  7.71122203E+00
  23   23   23     F    9   --   9.96879683E+01  9.68380947E+00  1.52830056E-02  7.73142442E+00
  24   24   24     F    9   --   9.14078478E+01  9.72031783E+00  2.48289110E-02  7.70912781E+00
  25   25   25     F    9   --   1.13591094E+02  9.56688187E+00  3.40202030E-01  7.61056099E+00
  26   26   26     F    9   --   1.07896884E+02  9.69982220E+00  3.75053138E-01  7.74385213E+00
  27   27   27     F    9   --   1.03916357E+02  9.83292243E+00 -6.06309943E-02  7.73936527E+00
  28   28   28     F    9   --   1.01154316E+02  9.65164205E+00  1.21887116E-01  7.73557446E+00
  29   29   29     F    9   --   9.91276909E+01  9.62911475E+00  3.21792984E-02  7.72847746E+00
  30   30   30     F    9   --   1.07612605E+02  9.50282195E+00 -7.06839801E+00  7.60279918E+00
  31   31   31     F    9   --   1.21341282E+02  9.56478443E+00  9.17944294E-01  7.59355583E+00
  32   32   32     F    9   --   1.08088827E+02  1.00909931E+01 -9.71045066E-01  7.59218680E+00
  33   33   33     F    9   --   9.66573358E+01  9.63765466E+00 -3.87815148E-01  7.71609588E+00
  34   34   34     F    9   --   9.69948846E+01  1.01482782E+01 -7.16837410E-01  7.71894442E+00
  35   35   35     F    9   --   8.70215212E+01  9.68343789E+00  5.69898659E-01  7.73391852E+00
  36   36   36     F    9   --   9.85497734E+01  9.71207487E+00  2.55815360E-01  7.73290132E+00
  37   37   37     F    9   --   9.54224567E+01  9.71160602E+00  4.83049609E-02  7.72989768E+00
  38   38   38     F    9   --   1.03052769E+02  9.75267438E+00 -2.81738749E-01  7.71872197E+00
  39   39   39     F    9   --   9.37977421E+01  9.61280832E+00  4.69928498E-02  7.70526764E+00
  40   40   40     F    9   --   1.13481626E+02  9.58339674E+00  2.21627605E+00  7.59648027E+00
  41   41   41     F    9   --   9.85173615E+01  9.66546842E+00 -9.77383090E-01  7.74281055E+00
  42   42   42     F    9   --   9.45445888E+01  9.92439177E+00 -3.79083028E-01  7.73496158E+00
  43   43   43     F    9   --   1.07589104E+02  9.63151995E+00  3.59553570E-02  7.74822286E+00
  44   44   44     F    9   --   1.16587600E+02  9.55964408E+00 -2.58931343E+00  7.62944040E+00
  45   45   45     F    9   --   1.12043133E+02  9.59591465E+00  1.04439094E+00  7.73376837E+00
  46   46   46     F    9   --   9.19393324E+01  9.63911801E+00  3.75220711E-01  7.73448733E+00
  47   47   47     Zr   40  --   6.26373870E+01  3.53860474E+01 -4.79393894E-01  9.08450893E+00
  48   48   48     Zr   40  --   6.61216260E+01  3.59370009E+01 -2.14230163E-01  9.09085683E+00
  49   49   49     In   49  --   7.35812073E+01  4.42883705E+01 -1.57387006E-01  1.07509567E+01
  50   50   50     In   49  --   7.08319471E+01  4.55511378E+01  2.91132603E-01  1.07421532E+01
  51   51   51     In   49  --   7.54860570E+01  4.54644906E+01  1.66350685E-01  1.07572793E+01
  52   52   52     In   49  --   7.54408935E+01  4.51728603E+01 -8.76583552E-01  1.07617301E+01
  53   53   53     In   49  --   7.52010994E+01  4.59157159E+01  7.33696384E-01  1.07400224E+01
  54   54   54     In   49  --   7.57974398E+01  4.36989370E+01 -6.50561655E-02  1.07603719E+01
  55   55   55     Ta   73  --   5.90156657E+01  6.93099563E+01 -1.15518539E-01  9.79602465E+00
  56   56   56     Ta   73  --   6.12195540E+01  7.41046657E+01  9.34731506E-01  9.79235536E+00
  57   57   57     Ta   73  --   6.13330107E+01  6.61920249E+01  4.70634314E-02  9.79728123E+00
  58   58   58     Ta   73  --   6.12885500E+01  9.27515233E+01  1.28638551E+00  9.79276274E+00
  59    --   --    ??   --  --   3.01594816E-01  1.82205893E-04 -3.44763304E-02  1.82236568E-04
------------------------------------------------------------------------------------------------
  Sum                            5.50415912E+03  1.08950495E+03  4.84533941E-12  4.76000000E+02
```

critic2 took 5.8 s, reading the grids included, with 16 threads (AMD EPYC).

Then they were found with those settings in the hybrid HSE06.

```
       N       E                     dE             d eps       ncg     rms          rms(c)
DAV:   1    -0.436617376158E+03   -0.43662E+03   -0.89361E+00  2000   0.135E+01    0.121E+02
DAV:   2    -0.436733344261E+03   -0.11597E+00   -0.99143E-01  2112   0.574E+00    0.144E+02
DAV:   3    -0.436726809468E+03    0.65348E-02   -0.19721E-01  2096   0.296E+00    0.140E+02
DAV:   4    -0.436726670182E+03    0.13929E-03   -0.71882E-02  1952   0.143E+00    0.127E+02
DAV:   5    -0.436729587760E+03   -0.29176E-02   -0.30345E-02  1632   0.117E+00    0.110E+02
DAV:   6    -0.436732748295E+03   -0.31605E-02   -0.14664E-02  1144   0.729E-01    0.915E+01
DAV:   7    -0.436735275017E+03   -0.25267E-02   -0.79941E-03   984   0.729E-01    0.746E+01
DAV:   8    -0.436737083646E+03   -0.18086E-02   -0.50398E-03   768   0.595E-01    0.593E+01
DAV:   9    -0.436738209778E+03   -0.11261E-02   -0.36999E-03   720   0.677E-01    0.468E+01
DAV:  10    -0.436739109710E+03   -0.89993E-03   -0.30265E-03   672   0.566E-01    0.369E+01
DAV:  11    -0.436739784030E+03   -0.67432E-03   -0.24593E-03   672   0.658E-01    0.293E+01
DAV:  12    -0.436740436921E+03   -0.65289E-03   -0.22767E-03   648   0.530E-01    0.235E+01
DAV:  13    -0.436740795232E+03   -0.35831E-03   -0.17196E-03   624   0.629E-01    0.189E+01
DAV:  14    -0.436741068288E+03   -0.27306E-03   -0.14812E-03   624   0.483E-01
   1 F= -.43674107E+03 E0= -.43674107E+03  d E =-.437974E-57
```

```
* Integrated atomic properties
# Integrable properties 1 to 4
# Id   cp   ncp   Name  Z   mult     Volume            Pop             Lap          electrons
  1    1    1      F    9   --   9.38839055E+01  9.67252885E+00  3.27457469E+00  7.72560245E+00
  2    2    2      F    9   --   9.58557772E+01  9.65427871E+00  4.37588400E-01  7.74025776E+00
  3    3    3      F    9   --   1.04720150E+02  9.65817062E+00 -2.66258642E-02  7.74972380E+00
  4    4    4      F    9   --   1.04209116E+02  9.71429360E+00 -3.00084165E-01  7.74347485E+00
  5    5    5      F    9   --   1.03668239E+02  9.70631942E+00 -4.97184567E-02  7.74666291E+00
  6    6    6      F    9   --   9.34089021E+01  9.87759978E+00 -2.44223722E-01  7.72322816E+00
  7    7    7      F    9   --   1.02381894E+02  9.52609424E+00  5.59172131E-01  7.63112421E+00
  8    8    8      F    9   --   1.15602639E+02  9.52058724E+00 -7.10671383E-02  7.64878624E+00
  9    9    9      F    9   --   1.16656236E+02  9.60371508E+00  3.40996343E+00  7.61545764E+00
  10   10   10     F    9   --   1.03029949E+02  9.65773208E+00  9.05746512E-01  7.71886422E+00
  11   11   11     F    9   --   9.95982343E+01  9.73130423E+00 -3.35556836E-03  7.75020308E+00
  12   12   12     F    9   --   9.28462070E+01  9.87820419E+00 -9.16627909E-02  7.74196133E+00
  13   13   13     F    9   --   9.58725136E+01  9.66407197E+00  2.67062401E-01  7.74262787E+00
  14   14   14     F    9   --   8.88114577E+01  9.73057152E+00 -4.58208022E-01  7.75028867E+00
  15   15   15     F    9   --   1.09568536E+02  9.57653766E+00  5.08402320E-01  7.61987544E+00
  16   16   16     F    9   --   1.09105183E+02  9.94106078E+00  9.41251624E-01  7.62536965E+00
  17   17   17     F    9   --   9.00397123E+01  9.66840867E+00 -1.76500337E+00  7.72867906E+00
  18   18   18     F    9   --   9.14161477E+01  9.60823446E+00  7.68135893E-01  7.74715247E+00
  19   19   19     F    9   --   9.63651639E+01  9.64203028E+00 -2.15246772E-01  7.74317209E+00
  20   20   20     F    9   --   1.03814779E+02  9.78982132E+00  3.29293662E-01  7.75418228E+00
  21   21   21     F    9   --   1.15992246E+02  9.63361925E+00 -3.41971041E-01  7.62552851E+00
  22   22   22     F    9   --   1.02453680E+02  9.70181452E+00 -9.58317585E-01  7.72104729E+00
  23   23   23     F    9   --   9.99065664E+01  9.69383803E+00 -6.39176394E-03  7.74139118E+00
  24   24   24     F    9   --   9.14710524E+01  9.72989984E+00  7.76212138E-02  7.71849573E+00
  25   25   25     F    9   --   1.13929148E+02  9.58064438E+00  3.83461897E-01  7.62416993E+00
  26   26   26     F    9   --   1.08082840E+02  9.70561097E+00  3.23481506E-01  7.74977300E+00
  27   27   27     F    9   --   1.04102284E+02  9.83903304E+00 -5.42411635E-02  7.74559586E+00
  28   28   28     F    9   --   1.01317893E+02  9.65794084E+00  1.12434224E-01  7.74194824E+00
  29   29   29     F    9   --   9.92943186E+01  9.63712078E+00  7.91709396E-02  7.73656277E+00
  30   30   30     F    9   --   1.07806571E+02  9.51639999E+00 -7.87064356E+00  7.61610238E+00
  31   31   31     F    9   --   1.21690898E+02  9.57883267E+00  1.17313872E+00  7.60730540E+00
  32   32   32     F    9   --   1.08235428E+02  1.01044950E+01 -1.08458980E+00  7.60550426E+00
  33   33   33     F    9   --   9.67820713E+01  9.64674341E+00 -4.02888622E-01  7.72506877E+00
  34   34   34     F    9   --   9.70043859E+01  1.01571072E+01 -7.41282335E-01  7.72784972E+00
  35   35   35     F    9   --   8.72074806E+01  9.69361775E+00  7.94467429E-01  7.74399664E+00
  36   36   36     F    9   --   9.88513107E+01  9.72448995E+00  2.45859571E-01  7.74517864E+00
  37   37   37     F    9   --   9.55035939E+01  9.72126579E+00  6.46975633E-02  7.73952866E+00
  38   38   38     F    9   --   1.03124988E+02  9.76136769E+00 -2.80528655E-01  7.72739166E+00
  39   39   39     F    9   --   9.39913786E+01  9.62297123E+00 -8.72978984E-04  7.71542091E+00
  40   40   40     F    9   --   1.13699873E+02  9.59712977E+00  1.97008229E+00  7.60980020E+00
  41   41   41     F    9   --   9.86862294E+01  9.67381132E+00  2.79549317E-01  7.75109358E+00
  42   42   42     F    9   --   9.47726621E+01  9.93364600E+00  6.06318733E-03  7.74424135E+00
  43   43   43     F    9   --   1.07797718E+02  9.64075854E+00  3.75489055E-02  7.75752771E+00
  44   44   44     F    9   --   1.16753599E+02  9.57289575E+00 -3.04405360E+00  7.64228981E+00
  45   45   45     F    9   --   1.12153951E+02  9.60451178E+00 -1.22353656E+00  7.74226897E+00
  46   46   46     F    9   --   9.20788725E+01  9.64872776E+00  4.26386826E-01  7.74393363E+00
  47   47   47     Zr   40  --   6.20668264E+01  3.53353534E+01 -5.15198877E-01  9.03444703E+00
  48   48   48     Zr   40  --   6.53946009E+01  3.58867109E+01 -2.07708203E-01  9.04084882E+00
  49   49   49     In   49  --   7.29424308E+01  4.42671042E+01 -1.47883817E-01  1.07300950E+01
  50   50   50     In   49  --   7.03102511E+01  4.55282558E+01  3.24235113E-01  1.07197297E+01
  51   51   51     In   49  --   7.48240763E+01  4.54451025E+01  2.15947318E-01  1.07382966E+01
  52   52   52     In   49  --   7.47935635E+01  4.51529954E+01 -8.24255351E-01  1.07423630E+01
  53   53   53     In   49  --   7.44991071E+01  4.58940920E+01  7.00137520E-01  1.07189558E+01
  54   54   54     In   49  --   7.51238508E+01  4.36799840E+01 -5.66886584E-02  1.07418420E+01
  55   55   55     Ta   73  --   5.84571154E+01  6.92499696E+01 -3.67669199E-02  9.73623586E+00
  56   56   56     Ta   73  --   6.05882033E+01  7.40440528E+01  9.85995609E-01  9.73191376E+00
  57   57   57     Ta   73  --   6.07017563E+01  6.61314177E+01  5.14291737E-02  9.73710932E+00
  58   58   58     Ta   73  --   6.06360226E+01  9.26907110E+01  1.39503270E+00  9.73230044E+00
  59    --   --    ??   --  --   2.75535264E-01  1.54510321E-04 -2.49167280E-02  1.54072600E-04
------------------------------------------------------------------------------------------------
  Sum                            5.50415912E+03  1.08950576E+03 -7.55922755E-12  4.76000000E+02
```

The error bar is the root of the sum of the squares of the two changes in each element's mean. It covers the settings and the choice between these two functionals, and not the choice of how to divide space.

| Element | First run (e) | Lighter settings (e) | HSE06 (e) | ± |
| --- | --- | --- | --- | --- |
| Zr | +2.907 | +2.912 | +2.962 | 0.050 |
| Ta | +3.209 | +3.205 | +3.266 | 0.060 |
| In | +2.246 | +2.248 | +2.268 | 0.020 |
| F | -0.698 | -0.699 | -0.709 | 0.010 |

Hirshfeld's rule divides space otherwise. It shares the density at each point among the atoms in proportion to their free, neutral densities, and usually gives smaller charges. Here it was applied to the smooth valence density of the first run.

```
* Integrated atomic properties
# Integrable properties 1 to 4
# Id   cp   ncp   Name  Z   mult     Volume            Pop             Lap          electrons
  1    1    1      F    9   --   6.49654666E+01  9.16551621E+00 -2.12785202E+00  7.19173934E+00
  2    2    2      F    9   --   6.55778061E+01  9.17317204E+00 -2.09046383E+00  7.21324634E+00
  3    3    3      F    9   --   6.80857164E+01  9.15775354E+00 -2.04125749E+00  7.22539771E+00
  4    4    4      F    9   --   6.81840769E+01  9.18481092E+00 -2.03771743E+00  7.22287044E+00
  5    5    5      F    9   --   6.86378702E+01  9.19161192E+00 -2.01654638E+00  7.23158599E+00
  6    6    6      F    9   --   6.29105927E+01  9.15377131E+00 -2.19313815E+00  7.17602814E+00
  7    7    7      F    9   --   7.65427678E+01  9.19158401E+00 -1.65832893E+00  7.19432367E+00
  8    8    8      F    9   --   8.31118584E+01  9.19889882E+00 -1.73030328E+00  7.18791049E+00
  9    9    9      F    9   --   8.38973917E+01  9.15006651E+00 -1.68737529E+00  7.16109474E+00
  10   10   10     F    9   --   6.85572431E+01  9.13512023E+00 -2.10044478E+00  7.19320716E+00
  11   11   11     F    9   --   6.58733789E+01  9.23275554E+00 -2.14619900E+00  7.22465112E+00
  12   12   12     F    9   --   6.16127192E+01  9.19843871E+00 -2.20301035E+00  7.20664982E+00
  13   13   13     F    9   --   6.54141792E+01  9.18952779E+00 -2.08405933E+00  7.23541811E+00
  14   14   14     F    9   --   6.16040387E+01  9.21880505E+00 -2.15981488E+00  7.22265299E+00
  15   15   15     F    9   --   8.03681416E+01  9.15189824E+00 -1.70027556E+00  7.16320965E+00
  16   16   16     F    9   --   8.01748006E+01  9.15724430E+00 -1.64327408E+00  7.18898708E+00
  17   17   17     F    9   --   6.20273240E+01  9.16914450E+00 -2.21552808E+00  7.17954484E+00
  18   18   18     F    9   --   6.16655322E+01  9.22379189E+00 -2.22862499E+00  7.20803071E+00
  19   19   19     F    9   --   6.39612147E+01  9.22456392E+00 -2.22742850E+00  7.20132028E+00
  20   20   20     F    9   --   6.70616904E+01  9.15131464E+00 -2.17186701E+00  7.21740668E+00
  21   21   21     F    9   --   8.12157198E+01  9.20981368E+00 -1.78314431E+00  7.15531736E+00
  22   22   22     F    9   --   6.73780728E+01  9.10181258E+00 -2.16146400E+00  7.17740197E+00
  23   23   23     F    9   --   6.67596293E+01  9.24318014E+00 -2.10087950E+00  7.22026673E+00
  24   24   24     F    9   --   6.42986818E+01  9.19205334E+00 -2.06363719E+00  7.19936611E+00
  25   25   25     F    9   --   8.16604060E+01  9.13674706E+00 -1.75181372E+00  7.15400244E+00
  26   26   26     F    9   --   6.90903656E+01  9.15986697E+00 -2.05889440E+00  7.21899383E+00
  27   27   27     F    9   --   6.84656920E+01  9.27005102E+00 -2.03114607E+00  7.22811027E+00
  28   28   28     F    9   --   6.74900930E+01  9.19613079E+00 -2.03589498E+00  7.21947951E+00
  29   29   29     F    9   --   6.57312272E+01  9.14088087E+00 -2.21237995E+00  7.18482610E+00
  30   30   30     F    9   --   7.72240658E+01  9.12202924E+00 -1.76060321E+00  7.14948914E+00
  31   31   31     F    9   --   8.61784865E+01  9.10211088E+00 -1.71358292E+00  7.14558358E+00
  32   32   32     F    9   --   7.91508020E+01  9.27163823E+00 -1.70609930E+00  7.14930896E+00
  33   33   33     F    9   --   6.50417346E+01  9.20300061E+00 -2.19480501E+00  7.17893381E+00
  34   34   34     F    9   --   6.47446232E+01  9.12975455E+00 -2.17284890E+00  7.18926095E+00
  35   35   35     F    9   --   6.14291457E+01  9.26085281E+00 -2.11721718E+00  7.22271326E+00
  36   36   36     F    9   --   6.61854142E+01  9.20439566E+00 -2.13894583E+00  7.21962278E+00
  37   37   37     F    9   --   6.24954901E+01  9.21672348E+00 -2.20867515E+00  7.20973336E+00
  38   38   38     F    9   --   6.75378804E+01  9.15035274E+00 -2.22266827E+00  7.17057671E+00
  39   39   39     F    9   --   6.46481719E+01  9.22480014E+00 -2.13777738E+00  7.18024951E+00
  40   40   40     F    9   --   8.25852397E+01  9.18986984E+00 -1.67275383E+00  7.15743954E+00
  41   41   41     F    9   --   6.36740176E+01  9.19516368E+00 -2.20234030E+00  7.21620865E+00
  42   42   42     F    9   --   6.23588201E+01  9.14724408E+00 -2.19195448E+00  7.20927230E+00
  43   43   43     F    9   --   6.70462108E+01  9.25683502E+00 -2.23925742E+00  7.21014131E+00
  44   44   44     F    9   --   8.25937730E+01  9.13411018E+00 -1.72667794E+00  7.18297791E+00
  45   45   45     F    9   --   6.86728236E+01  9.20336314E+00 -2.21772205E+00  7.18705461E+00
  46   46   46     F    9   --   6.43468375E+01  9.16226399E+00 -2.03778761E+00  7.23411999E+00
  47   47   47     Zr   40  --   1.84573870E+02  4.28228028E+01  9.51612090E+00  1.12767114E+01
  48   48   48     Zr   40  --   2.07960986E+02  3.79017848E+01  9.23714079E+00  1.12215701E+01
  49   49   49     In   49  --   1.73834947E+02  4.68024453E+01  6.34098353E+00  1.23170459E+01
  50   50   50     In   49  --   1.58747929E+02  5.34515672E+01  6.32762982E+00  1.23022202E+01
  51   51   51     In   49  --   1.82575250E+02  4.66602189E+01  6.13025350E+00  1.22968456E+01
  52   52   52     In   49  --   1.84352891E+02  5.32028804E+01  6.16174258E+00  1.23021672E+01
  53   53   53     In   49  --   1.77050794E+02  4.88427018E+01  6.22257953E+00  1.22754815E+01
  54   54   54     In   49  --   1.86914729E+02  4.64968457E+01  6.11250837E+00  1.22998820E+01
  55   55   55     Ta   73  --   1.94909105E+02  6.97587196E+01  9.55678774E+00  1.22177530E+01
  56   56   56     Ta   73  --   2.14250868E+02  6.85598157E+01  9.26398274E+00  1.21565981E+01
  57   57   57     Ta   73  --   2.13176537E+02  6.87231643E+01  9.20921940E+00  1.21561796E+01
  58   58   58     Ta   73  --   2.27573980E+02  6.95415389E+01  9.24553133E+00  1.21618184E+01
------------------------------------------------------------------------------------------------
  Sum                            5.50415912E+03  1.07520932E+03 -1.98697947E-10  4.75999999E+02
```

critic2 took 20.3 s, reading the grids included, with 16 threads (AMD EPYC).

| Element | Valence | Mean N | Hirshfeld charge (e) | Bader charge (e) |
| --- | --- | --- | --- | --- |
| Zr | 12 | 11.249 | +0.751 | +2.907 |
| Ta | 13 | 12.173 | +0.827 | +3.209 |
| In | 13 | 12.299 | +0.701 | +2.246 |
| F | 7 | 7.196 | -0.196 | -0.698 |

The nominal charges are oxidation states that were assumed with the composition, and not calculated, so they need not be this structure's. Against them the mean Bader charges are Zr +2.91 for +4 (73%), Ta +3.21 for +5 (64%), In +2.25 for +3 (75%) and F -0.70 for -1 (70%).

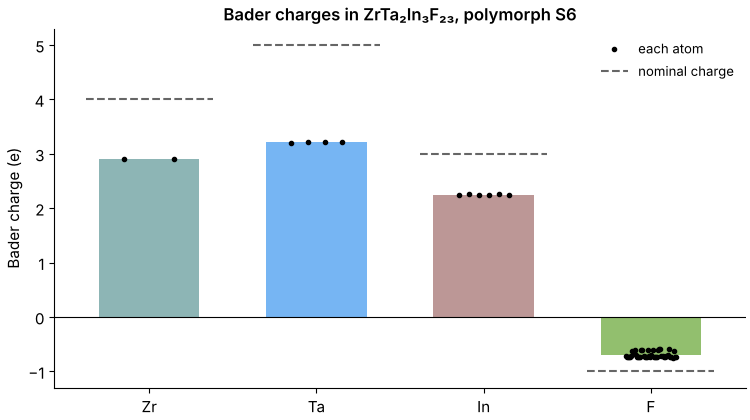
The Bader charge of each atom (dots) and each element's mean (bars), with the assumed nominal charges (dashed).

Neighbours are pairs with no third atom in the sphere that they span, and within 1.2 times either atom's nearest distance, with each distance scaled by the two covalent radii. A contact with under a fifth of the density of the densest one between the same elements is left out, as is one whose line dips twice. Along each pair's straight line the density of all electrons was interpolated, and its least value found. That lies close to the bond critical point of an unbent bond. It is low where closed shells touch, and higher where electrons are shared. Its place divides the distance into two radii.

| Pair | Distance (Å) | In the cell | Least density (e/Å³) | First radius (Å) | Second radius (Å) |
| --- | --- | --- | --- | --- | --- |
| Ta2–F32 | 1.836 | 1 | 1.191 | 0.97 | 0.86 |
| Ta3–F31 | 1.838 | 1 | 1.182 | 0.97 | 0.86 |
| Ta4–F40 | 1.838 | 1 | 1.189 | 0.97 | 0.86 |
| Ta3–F30 | 1.844 | 1 | 1.170 | 0.98 | 0.87 |
| Ta4–F9 | 1.844 | 1 | 1.166 | 0.98 | 0.87 |
| Ta2–F15 | 1.846 | 1 | 1.163 | 0.98 | 0.87 |
| Ta3–F25 | 1.848 | 1 | 1.157 | 0.98 | 0.87 |
| Ta2–F21 | 1.849 | 1 | 1.151 | 0.98 | 0.87 |
| Ta1–F16 | 1.860 | 1 | 1.137 | 0.99 | 0.87 |
| Ta4–F44 | 1.865 | 1 | 1.105 | 0.99 | 0.88 |
| Ta1–F7 | 1.867 | 1 | 1.118 | 0.99 | 0.88 |
| Ta1–F8 | 1.868 | 1 | 1.102 | 0.99 | 0.88 |
| Ta3–F39 | 1.961 | 1 | 0.845 | 1.04 | 0.92 |
| Ta4–F10 | 1.963 | 1 | 0.831 | 1.04 | 0.92 |
| Ta1–F6 | 1.975 | 1 | 0.794 | 1.05 | 0.93 |
| Ta2–F22 | 1.979 | 1 | 0.795 | 1.05 | 0.93 |
| Ta4–F34 | 1.984 | 1 | 0.779 | 1.05 | 0.93 |
| Ta3–F38 | 1.998 | 1 | 0.751 | 1.06 | 0.94 |
| Ta2–F33 | 2.002 | 1 | 0.748 | 1.06 | 0.94 |
| Ta2–F17 | 2.007 | 1 | 0.732 | 1.06 | 0.94 |
| Ta4–F45 | 2.016 | 1 | 0.711 | 1.07 | 0.95 |
| Ta3–F29 | 2.028 | 1 | 0.697 | 1.07 | 0.95 |
| Ta1–F24 | 2.047 | 1 | 0.684 | 1.08 | 0.96 |
| Ta1–F1 | 2.094 | 1 | 0.585 | 1.11 | 0.98 |
| Ta1–F2 | 2.111 | 1 | 0.581 | 1.10 | 1.01 |
| Zr2–F13 | 1.990 | 1 | 0.774 | 1.05 | 0.94 |
| Zr2–F37 | 2.023 | 1 | 0.669 | 1.07 | 0.95 |
| Zr2–F12 | 2.041 | 1 | 0.644 | 1.08 | 0.96 |
| Zr1–F36 | 2.045 | 1 | 0.665 | 1.08 | 0.96 |
| Zr1–F42 | 2.051 | 1 | 0.630 | 1.09 | 0.96 |
| Zr2–F19 | 2.062 | 1 | 0.612 | 1.09 | 0.97 |
| Zr1–F14 | 2.064 | 1 | 0.632 | 1.07 | 0.99 |
| Zr2–F43 | 2.078 | 1 | 0.582 | 1.10 | 0.98 |
| Zr1–F18 | 2.084 | 1 | 0.573 | 1.10 | 0.98 |
| Zr2–F41 | 2.102 | 1 | 0.551 | 1.11 | 0.99 |
| Zr1–F20 | 2.128 | 1 | 0.518 | 1.11 | 1.02 |
| Zr2–F23 | 2.128 | 1 | 0.531 | 1.11 | 1.02 |
| Zr1–F35 | 2.134 | 1 | 0.526 | 1.11 | 1.02 |
| Zr1–F11 | 2.155 | 1 | 0.480 | 1.12 | 1.03 |
| Zr1–F46 | 2.253 | 1 | 0.386 | 1.17 | 1.08 |
| In4–F26 | 2.038 | 1 | 0.604 | 1.06 | 0.98 |
| In6–F41 | 2.043 | 1 | 0.591 | 1.06 | 0.98 |
| In4–F4 | 2.045 | 1 | 0.592 | 1.06 | 0.98 |
| In4–F1 | 2.046 | 1 | 0.592 | 1.06 | 0.98 |
| In6–F11 | 2.049 | 1 | 0.587 | 1.07 | 0.98 |
| In5–F46 | 2.050 | 1 | 0.599 | 1.07 | 0.98 |
| In4–F28 | 2.053 | 1 | 0.583 | 1.07 | 0.99 |
| In6–F27 | 2.061 | 1 | 0.569 | 1.07 | 0.99 |
| In5–F42 | 2.065 | 1 | 0.553 | 1.07 | 0.99 |
| In3–F3 | 2.067 | 1 | 0.558 | 1.07 | 0.99 |
| In2–F12 | 2.069 | 1 | 0.547 | 1.08 | 0.99 |
| In3–F20 | 2.070 | 1 | 0.557 | 1.08 | 0.99 |
| In3–F18 | 2.070 | 1 | 0.550 | 1.08 | 0.99 |
| In3–F4 | 2.074 | 1 | 0.544 | 1.08 | 1.00 |
| In2–F23 | 2.075 | 1 | 0.557 | 1.08 | 1.00 |
| In6–F28 | 2.075 | 1 | 0.548 | 1.08 | 1.00 |
| In1–F3 | 2.076 | 1 | 0.544 | 1.08 | 1.00 |
| In3–F5 | 2.077 | 1 | 0.544 | 1.08 | 1.00 |
| In1–F5 | 2.080 | 1 | 0.539 | 1.08 | 1.00 |
| In1–F27 | 2.081 | 1 | 0.535 | 1.08 | 1.00 |
| In5–F37 | 2.081 | 1 | 0.526 | 1.08 | 1.00 |
| In2–F35 | 2.086 | 1 | 0.543 | 1.08 | 1.00 |
| In3–F19 | 2.087 | 1 | 0.530 | 1.09 | 1.00 |
| In6–F26 | 2.089 | 1 | 0.524 | 1.09 | 1.00 |
| In6–F43 | 2.103 | 1 | 0.505 | 1.09 | 1.01 |
| In4–F29 | 2.120 | 1 | 0.483 | 1.10 | 1.02 |
| In1–F2 | 2.122 | 1 | 0.498 | 1.10 | 1.02 |
| In2–F17 | 2.136 | 1 | 0.456 | 1.11 | 1.03 |
| In4–F38 | 2.142 | 1 | 0.454 | 1.11 | 1.03 |
| In1–F24 | 2.144 | 1 | 0.468 | 1.11 | 1.03 |
| In1–F6 | 2.152 | 1 | 0.434 | 1.12 | 1.03 |
| In5–F33 | 2.163 | 1 | 0.429 | 1.12 | 1.04 |
| In5–F45 | 2.170 | 1 | 0.419 | 1.13 | 1.04 |
| In2–F14 | 2.189 | 1 | 0.417 | 1.14 | 1.05 |
| In5–F34 | 2.190 | 1 | 0.394 | 1.14 | 1.05 |
| In5–F36 | 2.204 | 1 | 0.400 | 1.15 | 1.06 |
| In2–F22 | 2.235 | 1 | 0.355 | 1.16 | 1.07 |
| In1–F39 | 2.255 | 1 | 0.339 | 1.17 | 1.08 |
| In2–F10 | 2.346 | 1 | 0.265 | 1.22 | 1.13 |
| In2–F13 | 2.463 | 1 | 0.209 | 1.26 | 1.21 |

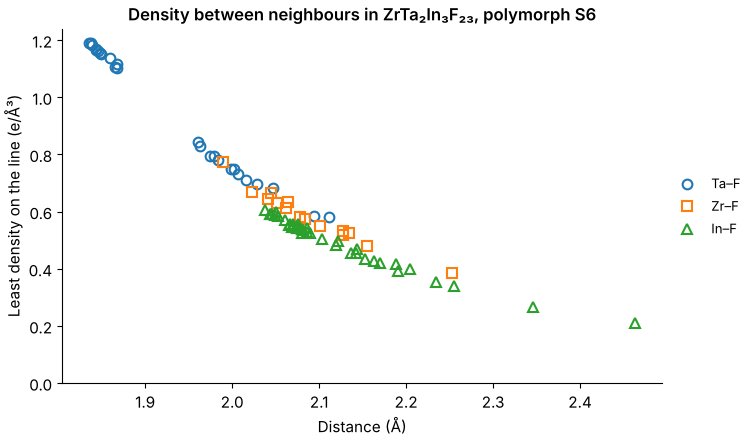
The least electron density on the straight line between each pair of neighbours, against their distance.

This is the density in e/Å³ along the densest contact of each pair of elements, against the share of the way from the first atom to the second.

| Share | Ta–F, 1.84 Å | Zr–F, 1.99 Å | In–F, 2.04 Å |
| --- | --- | --- | --- |
| 0.15 | 127 | 44 | 31.2 |
| 0.20 | 39 | 11.4 | 20 |
| 0.25 | 15.4 | 5.72 | 11.7 |
| 0.30 | 7.99 | 3.83 | 5.88 |
| 0.35 | 4.52 | 2.49 | 2.85 |
| 0.40 | 2.64 | 1.57 | 1.44 |
| 0.45 | 1.67 | 1.04 | 0.836 |
| 0.50 | 1.26 | 0.802 | 0.623 |
| 0.55 | 1.21 | 0.796 | 0.631 |
| 0.60 | 1.47 | 1 | 0.819 |
| 0.65 | 2.03 | 1.47 | 1.24 |
| 0.70 | 3.02 | 2.3 | 2.01 |
| 0.75 | 4.63 | 3.73 | 3.36 |
| 0.80 | 7.08 | 6.08 | 5.62 |
| 0.85 | 10.3 | 9.44 | 8.95 |

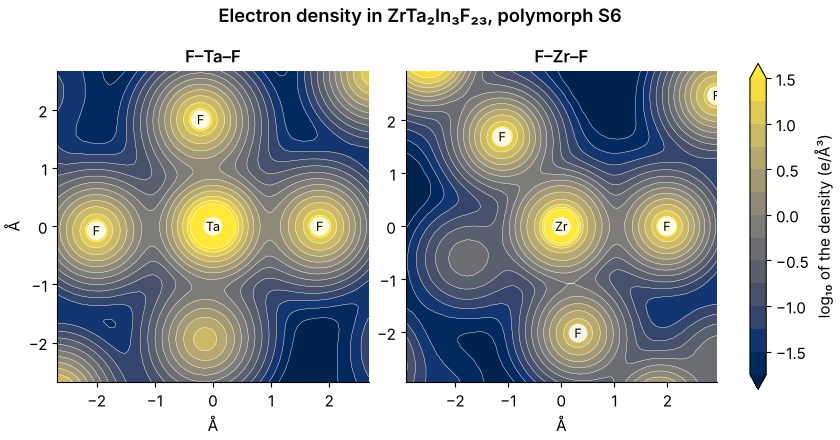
The density of all electrons in planes through F–Ta–F and F–Zr–F, with contours a quarter of a decade apart. Atoms within 0.35 Å of a plane are labelled.

The electron localisation function, ELF, is near 1 where electrons pair, 0.5 in a uniform gas, and near 0 between closed shells. It was found from the smooth valence orbitals on a grid of 32×60×96 points, so it is only qualitative near a nucleus, and means nothing inside the cores. These are its values along the same lines.

| Share | Ta–F | Zr–F | In–F |
| --- | --- | --- | --- |
| 0.25 | 0.85 | 0.85 | 0.04 |
| 0.30 | 0.83 | 0.86 | 0.11 |
| 0.35 | 0.76 | 0.80 | 0.17 |
| 0.40 | 0.56 | 0.61 | 0.18 |
| 0.45 | 0.34 | 0.35 | 0.15 |
| 0.50 | 0.23 | 0.21 | 0.12 |
| 0.55 | 0.30 | 0.26 | 0.21 |
| 0.60 | 0.52 | 0.47 | 0.45 |
| 0.65 | 0.71 | 0.70 | 0.70 |
| 0.70 | 0.79 | 0.80 | 0.81 |
| 0.75 | 0.78 | 0.81 | 0.81 |

| Pair | Mean ELF where the density is least |
| --- | --- |
| Ta–F | 0.22 |
| Zr–F | 0.16 |
| In–F | 0.12 |

Its maxima above 0.6 that lie over 0.45 Å from every nucleus mark bonding pairs, lone pairs, or the closed outer shell of an anion or a cation. One this close to a heavy atom can lie inside its core. In a void with almost no density the function is unreliable. Those over 0.5 Å beyond the nearest atom's covalent radius aren't listed. This is the highest beside each site.

| Nearest site | ELF | Fractional position | Distance (Å) | Next nearest | Its distance (Å) |
| --- | --- | --- | --- | --- | --- |
| Zr2 | 0.90 | 0.281 0.600 0.667 | 0.61 | F19 | 1.79 |
| Zr1 | 0.89 | 0.844 0.183 0.635 | 0.62 | F46 | 1.63 |
| Ta1 | 0.88 | 0.188 0.600 0.146 | 0.49 | F8 | 1.59 |
| Ta3 | 0.87 | 0.625 0.117 0.146 | 0.49 | F25 | 1.62 |
| Ta2 | 0.87 | 0.344 0.400 0.354 | 0.46 | F15 | 1.60 |
| Ta4 | 0.87 | 0.844 0.900 0.354 | 0.46 | F44 | 1.60 |
| F24 | 0.86 | 0.406 0.400 0.125 | 0.57 | F7 | 2.22 |
| F23 | 0.86 | 0.469 0.667 0.521 | 0.57 | In2 | 2.40 |
| F1 | 0.86 | 0.938 0.800 0.073 | 0.53 | F16 | 2.17 |
| F2 | 0.86 | 0.250 0.633 0.969 | 0.54 | F1 | 2.33 |
| F31 | 0.86 | 0.281 0.167 0.229 | 0.53 | Ta3 | 2.36 |
| F36 | 0.86 | 0.156 0.033 0.698 | 0.56 | Zr1 | 2.46 |
| F32 | 0.86 | 0.688 0.333 0.260 | 0.55 | F7 | 2.32 |
| F46 | 0.86 | 0.938 0.183 0.510 | 0.57 | In5 | 2.35 |
| F30 | 0.86 | 0.750 0.900 0.177 | 0.53 | F16 | 2.24 |
| F7 | 0.86 | 0.969 0.467 0.229 | 0.56 | Ta1 | 2.13 |
| F9 | 0.86 | 0.219 0.867 0.271 | 0.56 | Ta4 | 2.37 |
| F40 | 0.86 | 0.562 0.767 0.333 | 0.53 | Ta4 | 2.33 |
| F3 | 0.86 | 0.469 0.467 0.854 | 0.55 | In3 | 2.22 |
| F26 | 0.86 | 0.125 0.900 0.844 | 0.55 | In4 | 2.26 |
| F5 | 0.86 | 0.969 0.317 0.969 | 0.56 | In3 | 2.29 |
| F20 | 0.86 | 0.875 0.183 0.812 | 0.54 | In3 | 2.29 |
| F35 | 0.86 | 0.531 0.317 0.562 | 0.56 | F33 | 2.24 |
| F25 | 0.86 | 0.906 0.267 0.135 | 0.54 | Ta3 | 2.37 |
| F15 | 0.86 | 0.031 0.267 0.365 | 0.55 | Ta2 | 2.37 |
| F28 | 0.86 | 0.562 0.850 0.969 | 0.56 | In4 | 2.28 |
| F16 | 0.86 | 0.938 0.750 0.198 | 0.57 | Ta1 | 2.19 |
| F27 | 0.86 | 0.875 0.617 0.875 | 0.55 | In6 | 2.19 |
| F21 | 0.86 | 0.312 0.617 0.312 | 0.55 | Ta2 | 2.36 |
| F14 | 0.86 | 0.031 0.383 0.667 | 0.55 | F19 | 2.20 |
| F33 | 0.86 | 0.562 0.200 0.458 | 0.55 | In5 | 2.27 |
| F4 | 0.86 | 0.375 0.117 0.896 | 0.54 | In4 | 2.17 |
| F13 | 0.86 | 0.625 0.500 0.719 | 0.54 | Zr2 | 2.38 |
| F29 | 0.85 | 0.781 0.083 0.990 | 0.53 | Ta3 | 2.21 |
| F11 | 0.85 | 0.562 0.017 0.760 | 0.55 | In6 | 2.25 |
| F19 | 0.85 | 0.031 0.517 0.781 | 0.53 | In3 | 2.19 |
| F44 | 0.85 | 0.812 0.117 0.323 | 0.55 | Ta4 | 2.36 |
| F39 | 0.85 | 0.500 0.233 0.000 | 0.53 | Ta3 | 2.18 |
| F12 | 0.85 | 0.938 0.667 0.615 | 0.55 | F41 | 2.21 |
| F42 | 0.85 | 0.594 0.017 0.635 | 0.58 | F11 | 2.14 |
| F17 | 0.85 | 0.219 0.467 0.500 | 0.54 | In2 | 2.20 |
| F41 | 0.85 | 0.938 0.783 0.698 | 0.55 | Zr2 | 2.24 |
| F38 | 0.85 | 0.312 0.967 0.104 | 0.53 | Ta3 | 2.19 |
| F8 | 0.85 | 0.500 0.717 0.115 | 0.53 | Ta1 | 2.26 |
| F43 | 0.85 | 0.375 0.783 0.771 | 0.54 | Zr2 | 2.21 |
| F18 | 0.85 | 0.406 0.283 0.708 | 0.58 | F35 | 2.11 |
| F22 | 0.85 | 0.750 0.483 0.406 | 0.54 | Ta2 | 2.28 |
| F6 | 0.85 | 0.844 0.500 0.094 | 0.56 | Ta1 | 2.03 |
| F10 | 0.85 | 0.000 0.700 0.469 | 0.56 | F12 | 2.14 |
| F37 | 0.85 | 0.406 0.833 0.583 | 0.55 | Zr2 | 2.13 |
| F45 | 0.85 | 0.188 0.917 0.448 | 0.57 | Ta4 | 2.16 |
| F34 | 0.85 | 0.625 0.917 0.500 | 0.52 | In5 | 2.19 |

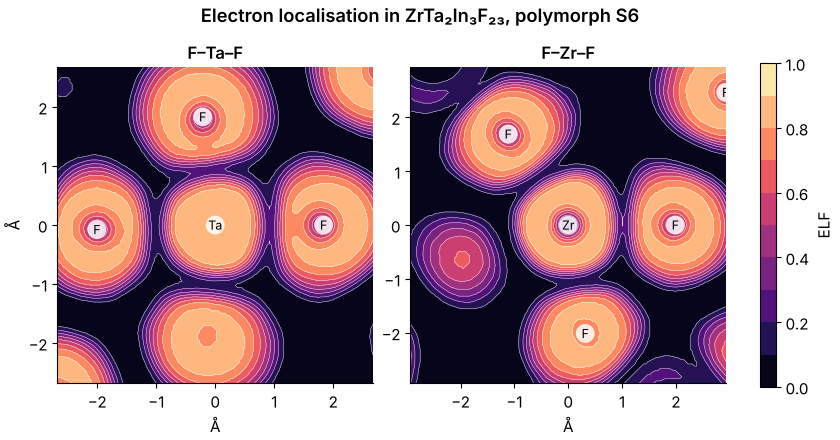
The electron localisation function of the valence electrons in planes through F–Ta–F and F–Zr–F. Atoms within 0.35 Å of a plane are labelled, and values inside their cores mean nothing. Any specks or ragged edges where the density is low are numerical noise.

VASP averages an electron's electrostatic energy in the smooth density over a small sphere round each nucleus. Between atoms of one element, a lower energy tends to bind the core electrons more tightly. It isn't a core level, which also feels exchange and correlation, and the true shape of the atom's own shells inside its sphere. So calculated core levels can split by more or less. These are VASP's values in eV, with the atoms in order of atomic number.

```
 average (electrostatic) potential at core
       1-120.8115       2-120.4462       3-120.3764       4-120.5801       5-120.4614
       6-121.0678       7-119.9659       8-120.3216       9-120.8030      10-120.8541
      11-120.1896      12-120.7408      13-120.0257      14-120.2669      15-120.8153
      16-119.9816      17-121.1741      18-120.5046      19-120.7845      20-120.4239
      21-120.9149      22-121.2032      23-120.4729      24-120.5676      25-121.2673
      26-120.5627      27-120.3086      28-120.7030      29-121.4017      30-121.1634
      31-121.3193      32-120.9704      33-121.1797      34-121.0109      35-120.2338
      36-120.3035      37-120.7613      38-121.6527      39-121.3206      40-120.8045
      41-120.4199      42-120.6457      43-120.7423      44-120.6048      45-121.2124
      46-120.0370      47-113.1539      48-113.2039      49 -81.8463      50 -81.9891
      51 -81.6444      52 -81.9958      53 -82.0209      54 -81.5835      55-100.2584
      56-100.6745      57-100.9556      58-100.5447
```

| Site | Energy at the core (eV) | Below the element's mean (eV) | Madelung potential of the Bader charges (V) | Of the nominal charges (V) |
| --- | --- | --- | --- | --- |
| Zr1 | -113.154 | -0.03 | -26.35 | -35.96 |
| Zr2 | -113.204 | +0.03 | -26.37 | -36.01 |
| Ta1 | -100.258 | -0.35 | -29.56 | -45.56 |
| Ta2 | -100.674 | +0.07 | -29.18 | -45.32 |
| Ta3 | -100.956 | +0.35 | -28.73 | -44.73 |
| Ta4 | -100.545 | -0.06 | -29.44 | -45.54 |
| In1 | -81.846 | 0.00 | -20.99 | -27.99 |
| In2 | -81.989 | +0.14 | -20.95 | -27.97 |
| In3 | -81.644 | -0.20 | -21.43 | -28.66 |
| In4 | -81.996 | +0.15 | -20.89 | -27.94 |
| In5 | -82.021 | +0.17 | -21.19 | -28.25 |
| In6 | -81.584 | -0.26 | -21.53 | -28.73 |
| F1 | -120.811 | +0.11 | +9.79 | +14.23 |
| F2 | -120.446 | -0.26 | +10.11 | +14.83 |
| F3 | -120.376 | -0.33 | +9.23 | +12.45 |
| F4 | -120.580 | -0.12 | +9.29 | +12.68 |
| F5 | -120.461 | -0.24 | +9.28 | +12.54 |
| F6 | -121.068 | +0.36 | +10.24 | +15.07 |
| F7 | -119.966 | -0.74 | +6.90 | +10.79 |
| F8 | -120.322 | -0.38 | +7.66 | +12.15 |
| F9 | -120.803 | +0.10 | +7.18 | +11.27 |
| F10 | -120.854 | +0.15 | +9.57 | +14.19 |
| F11 | -120.190 | -0.51 | +9.14 | +12.57 |
| F12 | -120.741 | +0.04 | +9.94 | +13.69 |
| F13 | -120.026 | -0.68 | +9.41 | +13.03 |
| F14 | -120.267 | -0.44 | +9.88 | +13.51 |
| F15 | -120.815 | +0.11 | +7.59 | +12.05 |
| F16 | -119.982 | -0.72 | +6.59 | +10.38 |
| F17 | -121.174 | +0.47 | +10.52 | +15.29 |
| F18 | -120.505 | -0.20 | +9.73 | +13.36 |
| F19 | -120.784 | +0.08 | +9.93 | +13.70 |
| F20 | -120.424 | -0.28 | +9.58 | +13.07 |
| F21 | -120.915 | +0.21 | +7.84 | +12.32 |
| F22 | -121.203 | +0.50 | +10.07 | +14.66 |
| F23 | -120.473 | -0.23 | +9.63 | +13.25 |
| F24 | -120.568 | -0.14 | +9.80 | +14.14 |
| F25 | -121.267 | +0.56 | +8.19 | +12.93 |
| F26 | -120.563 | -0.14 | +9.30 | +12.62 |
| F27 | -120.309 | -0.40 | +9.08 | +12.39 |
| F28 | -120.703 | 0.00 | +9.48 | +12.96 |
| F29 | -121.402 | +0.70 | +10.85 | +15.76 |
| F30 | -121.163 | +0.46 | +7.89 | +12.41 |
| F31 | -121.319 | +0.62 | +7.76 | +12.18 |
| F32 | -120.970 | +0.27 | +7.24 | +11.40 |
| F33 | -121.180 | +0.48 | +10.34 | +14.99 |
| F34 | -121.011 | +0.31 | +10.15 | +14.95 |
| F35 | -120.234 | -0.47 | +9.76 | +13.43 |
| F36 | -120.303 | -0.40 | +9.48 | +13.07 |
| F37 | -120.761 | +0.06 | +9.74 | +13.53 |
| F38 | -121.653 | +0.95 | +10.74 | +15.50 |
| F39 | -121.321 | +0.62 | +10.44 | +15.54 |
| F40 | -120.805 | +0.10 | +7.12 | +11.39 |
| F41 | -120.420 | -0.28 | +9.57 | +13.17 |
| F42 | -120.646 | -0.06 | +9.85 | +13.52 |
| F43 | -120.742 | +0.04 | +9.98 | +13.67 |
| F44 | -120.605 | -0.10 | +7.73 | +11.85 |
| F45 | -121.212 | +0.51 | +10.51 | +15.20 |
| F46 | -120.037 | -0.67 | +9.45 | +12.90 |

The Madelung potentials are Ewald sums over point charges at the other nuclei. A higher one binds electrons more tightly, but it leaves out the atom's own charge and the shapes of its neighbours, so it need not follow small shifts. Their energy, E = ½ Σ qV, is -9.59 eV per atom with the Bader charges and -19.94 with the nominal ones.

## Thermal expansion and heat capacity of polymorph S6

The phonons here are calculated in the learned interatomic potential that was used for the structure search.

A harmonic crystal doesn't expand. A real one does because its frequencies change with strain, so that straining it can lower the phonons' free energy at the cost of some elastic energy. Two routes are taken. The first expands to first order about the static structure, which gives every direction. The second finds the least of the free energy over several volumes, which also gives the bulk modulus against temperature, but it keeps the static shape of the cell at each volume. Neither includes the change of frequency that the phonons' own amplitudes bring.

### Polymorph S6

The structure (P1, 58 atoms) was taken from DFT and relaxed again in the learned potential, since phonons need a structure at rest in the forces that are used. Its volume went from 14.063 to 14.440 Å³ per atom, a change of 2.7%, and the furthest that an atom moved within the cell was 0.316 Å. The conventional cell is then a = 5.377, b = 9.872 and c = 16.047 Å, with α = 82.8°, β = 82.6° and γ = 87.2°.

The force constants come from moving each of the 58 atoms of the primitive cell by ±0.02 Å along three axes, in a supercell of 3016 atoms whose shortest repeat is 37.0 Å. On a mesh of 12×6×4 wave vectors, which avoids Γ, the frequencies reach 23.11 THz and average 8.82 THz. As interpolated, the lowest is imaginary, at 0.32i THz, and the 0.02% of the modes that are imaginary or under 0.1 THz are left out of every sum.

The softest interpolated modes were calculated again in supercells that hold their wave vectors, which are given in the conventional cell's reciprocal axes.

| q | Atoms in the supercell | Lowest mode as interpolated (THz) | Calculated directly (THz) |
| --- | --- | --- | --- |
| (−1/16, 1/16, 1/8) | 928 | 0.35i | 0.20 |
| (0, 1/5, 2/5) | 290 | 0.34i | 0.39 |

The mesh's modes are spread as follows, per atom of the crystal. Each mode is divided among the elements by their shares of its kinetic energy.

| Frequency (THz) | All | F | Zr | In | Ta |
| --- | --- | --- | --- | --- | --- |
| 0.00 to 0.77 | 0.0168 | 0.0068 | 0.0009 | 0.0039 | 0.0052 |
| 0.77 to 1.54 | 0.1466 | 0.0763 | 0.0039 | 0.0206 | 0.0457 |
| 1.54 to 2.31 | 0.1752 | 0.1075 | 0.0055 | 0.0256 | 0.0366 |
| 2.31 to 3.08 | 0.1808 | 0.1266 | 0.0083 | 0.0282 | 0.0177 |
| 3.08 to 3.85 | 0.1698 | 0.1237 | 0.0058 | 0.0285 | 0.0117 |
| 3.85 to 4.62 | 0.1749 | 0.1283 | 0.0044 | 0.0340 | 0.0082 |
| 4.62 to 5.39 | 0.1846 | 0.1380 | 0.0054 | 0.0347 | 0.0066 |
| 5.39 to 6.16 | 0.1964 | 0.1589 | 0.0055 | 0.0245 | 0.0075 |
| 6.16 to 6.93 | 0.1657 | 0.1292 | 0.0063 | 0.0169 | 0.0133 |
| 6.93 to 7.71 | 0.1670 | 0.1318 | 0.0053 | 0.0166 | 0.0133 |
| 7.71 to 8.48 | 0.1849 | 0.1516 | 0.0061 | 0.0209 | 0.0062 |
| 8.48 to 9.25 | 0.1718 | 0.1442 | 0.0077 | 0.0166 | 0.0034 |
| 9.25 to 10.02 | 0.1062 | 0.0851 | 0.0090 | 0.0102 | 0.0019 |
| 10.02 to 10.79 | 0.0624 | 0.0459 | 0.0084 | 0.0069 | 0.0012 |
| 10.79 to 11.56 | 0.0439 | 0.0381 | 0.0019 | 0.0027 | 0.0012 |
| 11.56 to 12.33 | 0.0250 | 0.0219 | 0.0021 | 0.0009 | 0.0001 |
| 12.33 to 13.10 | 0.0370 | 0.0345 | 0.0016 | 0.0007 | 0.0002 |
| 13.10 to 13.87 | 0.0751 | 0.0698 | 0.0021 | 0.0025 | 0.0007 |
| 13.87 to 14.64 | 0.0904 | 0.0843 | 0.0031 | 0.0020 | 0.0009 |
| 14.64 to 15.41 | 0.1103 | 0.1029 | 0.0025 | 0.0032 | 0.0017 |
| 15.41 to 16.18 | 0.0942 | 0.0863 | 0.0029 | 0.0038 | 0.0012 |
| 16.18 to 16.95 | 0.0559 | 0.0504 | 0.0011 | 0.0018 | 0.0026 |
| 16.95 to 17.72 | 0.0181 | 0.0163 | 0.0001 | 0.0005 | 0.0011 |
| 17.72 to 18.49 | 0.0243 | 0.0228 | 0.0004 | 0.0008 | 0.0004 |
| 18.49 to 19.26 | 0.0702 | 0.0654 | 0.0016 | 0.0019 | 0.0012 |
| 19.26 to 20.03 | 0.0569 | 0.0533 | 0.0010 | 0.0009 | 0.0017 |
| 20.03 to 20.80 | 0.0393 | 0.0355 | 0.0001 | 0.0001 | 0.0035 |
| 20.80 to 21.57 | 0.0492 | 0.0442 | 0.0000 | 0.0000 | 0.0050 |
| 21.57 to 22.34 | 0.0551 | 0.0501 | 0.0000 | 0.0001 | 0.0048 |
| 22.34 to 23.12 | 0.0517 | 0.0495 | 0.0000 | 0.0001 | 0.0021 |

#### Heat capacity and entropy

With x = hν/kT, a mode adds k·x²eˣ/(eˣ − 1)² to the heat capacity, k[x/(eˣ − 1) − ln(1 − e⁻ˣ)] to the entropy, and hν/2 + kT ln(1 − e⁻ˣ) to the free energy. These are averaged over the mesh, and given per atom. The mean square frequency is 113.25 THz², which corresponds to a Debye temperature of (h/k)·√(5⟨ν²⟩/3) = 659 K.

| T (K) | Free energy (meV) | Energy (meV) | Entropy (k) | Cv (k) | Cv (J/(g K)) |
| --- | --- | --- | --- | --- | --- |
| 0 | 54.70 | 54.70 | 0.0000 | 0.0000 | 0.0000 |
| 30 | 54.58 | 54.97 | 0.1500 | 0.2918 | 0.0570 |
| 40 | 54.41 | 55.28 | 0.2548 | 0.4446 | 0.0868 |
| 50 | 54.14 | 55.73 | 0.3705 | 0.5987 | 0.1169 |
| 75 | 53.00 | 57.42 | 0.6839 | 0.9647 | 0.1884 |
| 100 | 51.18 | 59.85 | 1.0057 | 1.2776 | 0.2495 |
| 125 | 48.68 | 62.89 | 1.3195 | 1.5360 | 0.3000 |
| 150 | 45.51 | 66.44 | 1.6190 | 1.7496 | 0.3417 |
| 200 | 37.32 | 74.72 | 2.1697 | 2.0751 | 0.4053 |
| 250 | 26.90 | 84.18 | 2.6587 | 2.3020 | 0.4496 |
| 300 | 14.49 | 94.46 | 3.0933 | 2.4616 | 0.4808 |
| 350 | 0.31 | 105.32 | 3.4818 | 2.5758 | 0.5031 |
| 400 | −15.46 | 116.61 | 3.8315 | 2.6590 | 0.5193 |
| 450 | −32.66 | 128.21 | 4.1484 | 2.7209 | 0.5314 |
| 500 | −51.17 | 140.04 | 4.4376 | 2.7679 | 0.5406 |
| 600 | −91.67 | 164.19 | 4.9485 | 2.8330 | 0.5533 |
| 700 | −136.25 | 188.80 | 5.3886 | 2.8745 | 0.5614 |
| 800 | −184.38 | 213.69 | 5.7743 | 2.9024 | 0.5669 |
| 900 | −235.64 | 238.80 | 6.1174 | 2.9220 | 0.5707 |
| 1000 | −289.71 | 264.04 | 6.4260 | 2.9363 | 0.5735 |

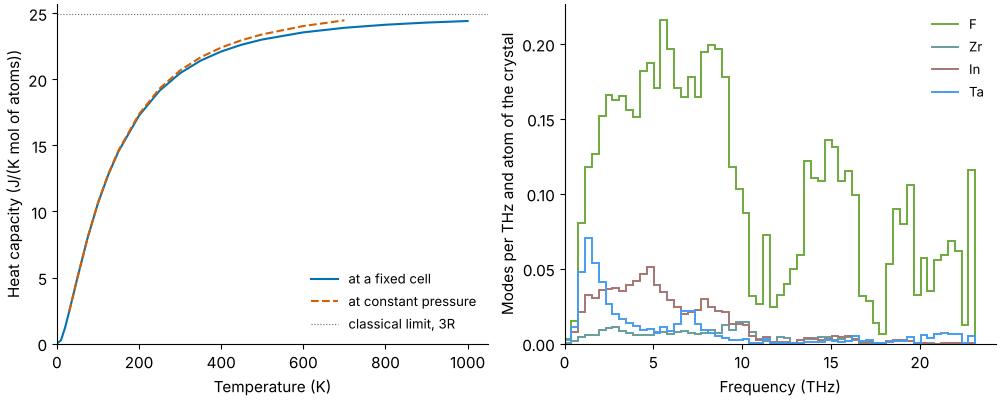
The lattice's heat capacity in S6 (left), and the density of the phonons from which it comes, divided among the elements by their shares of each mode's kinetic energy (right). The curve at constant pressure ends before the strain from warming passes 1.7% in the mean or 3% in one direction.

#### Stiffness

The cell was strained by ±0.6% in each of the six Voigt directions, with shears as engineering strains, and its atoms were relaxed each time. x, y and z are the Cartesian axes in which the conventional cell's unit vectors are a = (1.000, 0.000, 0.000), b = (0.050, 0.999, 0.000), c = (0.128, 0.119, 0.985). Stresses are in GPa, and positive in tension.

| Strain | xx | yy | zz | yz | xz | xy | Energy (meV/atom) | Largest shift (Å) |
| --- | --- | --- | --- | --- | --- | --- | --- | --- |
| +xx | 0.264 | 0.057 | 0.059 | 0.053 | 0.019 | 0.025 | 0.075 | 0.032 |
| −xx | −0.271 | −0.060 | −0.065 | −0.057 | −0.024 | −0.027 | 0.075 | 0.031 |
| +yy | 0.058 | 0.367 | 0.082 | 0.012 | 0.003 | 0.000 | 0.102 | 0.026 |
| −yy | −0.059 | −0.375 | −0.088 | −0.011 | −0.004 | −0.002 | 0.104 | 0.030 |
| +zz | 0.058 | 0.079 | 0.183 | 0.036 | 0.033 | 0.016 | 0.053 | 0.048 |
| −zz | −0.066 | −0.090 | −0.202 | −0.042 | −0.037 | −0.019 | 0.057 | 0.048 |
| +yz | 0.053 | 0.009 | 0.034 | 0.063 | 0.013 | 0.012 | 0.020 | 0.041 |
| −yz | −0.056 | −0.014 | −0.045 | −0.062 | −0.016 | −0.014 | 0.019 | 0.044 |
| +xz | 0.022 | 0.002 | 0.033 | 0.016 | 0.036 | 0.024 | 0.012 | 0.046 |
| −xz | −0.020 | −0.005 | −0.037 | −0.013 | −0.035 | −0.025 | 0.013 | 0.047 |
| +xy | 0.028 | 0.001 | 0.017 | 0.014 | 0.023 | 0.101 | 0.030 | 0.029 |
| −xy | −0.025 | −0.001 | −0.018 | −0.012 | −0.026 | −0.103 | 0.031 | 0.030 |

Each column of the stiffness is the difference between two such stresses over 0.012. So C₁₁ = (0.264 − (−0.271))/0.012 = 44.6 GPa. Making the matrix symmetric and giving it the relaxed structure's symmetry changes no entry by more than 0.1 GPa.

| C (GPa) | xx | yy | zz | yz | xz | xy |
| --- | --- | --- | --- | --- | --- | --- |
| xx | 44.6 | 9.8 | 10.4 | 9.1 | 3.5 | 4.4 |
| yy | 9.8 | 61.8 | 14.1 | 1.9 | 0.6 | 0.1 |
| zz | 10.4 | 14.1 | 32.1 | 6.5 | 5.9 | 2.9 |
| yz | 9.1 | 1.9 | 6.5 | 10.4 | 2.4 | 2.1 |
| xz | 3.5 | 0.6 | 5.9 | 2.4 | 5.9 | 4.1 |
| xy | 4.4 | 0.1 | 2.9 | 2.1 | 4.1 | 17.0 |

Its least eigenvalue is 3.6 GPa, so it resists every strain. Its inverse is the compliance S, and one over the sum of S's upper left nine entries is the static bulk modulus under even pressure, 15.8 GPa.

#### Grüneisen parameters

The force constants were calculated again in each of the twelve strained cells. A mode with eigenvector e and angular frequency ω then has γᵢ = −⟨e|∂D/∂εᵢ|e⟩/(2ω²) = −∂ln ω/∂εᵢ, where D is the dynamical matrix, and its volume parameter is the mean of γ along x, y and z. The optical modes at Γ are these. Modes within 0.005 THz share their mean. No separate long-range electric term is added to the phonons, so the splitting of longitudinal from transverse optical modes is missing at Γ and rough near it.

| Mode | THz | Mostly | γ xx | γ yy | γ zz | γ volume |
| --- | --- | --- | --- | --- | --- | --- |
| 4 | 0.92 | F 70% | −8.52 | 5.48 | 5.69 | 0.88 |
| 5 | 1.00 | F 53% | −2.72 | 0.43 | 1.34 | −0.32 |
| 6 | 1.12 | F 52% | −0.14 | 1.51 | 2.05 | 1.14 |
| 7 | 1.22 | F 51% | 0.28 | 2.93 | 1.32 | 1.51 |
| 8 | 1.25 | F 45% | 0.13 | 0.49 | 1.33 | 0.65 |
| 9 | 1.30 | F 50% | 1.21 | 0.63 | 2.32 | 1.39 |
| 10 | 1.44 | F 53% | 0.79 | 2.97 | 1.70 | 1.82 |
| 11 | 1.46 | F 48% | −0.90 | 2.85 | 1.09 | 1.01 |
| 12 | 1.53 | F 61% | 1.28 | 3.69 | 3.78 | 2.92 |
| 13 | 1.64 | F 70% | 0.11 | 2.85 | 4.52 | 2.50 |
| 14 | 1.71 | F 84% | 0.23 | 2.20 | 3.31 | 1.91 |
| 15 | 1.89 | F 76% | 1.89 | −0.01 | 1.28 | 1.05 |
| 16 | 1.92 | F 65% | 0.21 | 1.52 | 1.13 | 0.95 |
| 17 | 2.08 | F 66% | 0.28 | 0.87 | 2.42 | 1.19 |
| 18 | 2.10 | F 55% | 0.99 | 2.88 | 2.73 | 2.20 |
| 19 | 2.14 | F 66% | 1.06 | 2.01 | 3.02 | 2.03 |
| 20 | 2.21 | F 72% | 0.43 | 0.00 | 1.73 | 0.72 |
| 21 | 2.25 | F 56% | 0.51 | 0.54 | 1.01 | 0.69 |
| 22 | 2.34 | F 76% | 1.17 | 1.44 | 0.88 | 1.16 |
| 23 | 2.43 | F 70% | 1.91 | 1.12 | 1.58 | 1.54 |
| 24 | 2.45 | F 73% | 0.82 | 0.78 | 2.91 | 1.50 |
| 25 | 2.47 | F 58% | 0.29 | −0.27 | 0.58 | 0.20 |
| 26 | 2.55 | F 72% | −0.15 | −0.28 | 1.55 | 0.38 |
| 27 | 2.62 | F 70% | 0.79 | 1.29 | 1.53 | 1.20 |
| 28 | 2.76 | F 82% | 0.63 | 0.73 | 1.61 | 0.99 |
| 29 | 2.85 | F 77% | 1.70 | 1.44 | 1.86 | 1.67 |
| 30 | 2.94 | F 82% | 0.97 | 0.56 | 1.42 | 0.99 |
| 31 | 2.98 | F 71% | −0.34 | 0.72 | 0.35 | 0.24 |
| 32 | 3.16 | F 62% | 1.43 | 0.89 | 0.96 | 1.09 |
| 33 | 3.20 | F 85% | 0.80 | 0.53 | 0.75 | 0.69 |
| 34 | 3.28 | F 77% | −0.24 | −0.25 | 0.24 | −0.09 |
| 35 | 3.34 | F 74% | 0.78 | 0.64 | 0.73 | 0.71 |
| 36 | 3.44 | F 72% | 0.50 | 0.47 | 0.83 | 0.60 |
| 37 | 3.49 | F 84% | −0.02 | 0.02 | 0.66 | 0.22 |
| 38 | 3.53 | F 81% | 1.21 | 1.08 | 0.28 | 0.86 |
| 39 | 3.61 | F 72% | 1.07 | 1.53 | 1.54 | 1.38 |
| 40 | 3.74 | F 70% | 0.63 | 0.62 | 0.77 | 0.67 |
| 41 | 3.87 | F 70% | 0.68 | 1.01 | 1.51 | 1.06 |
| 42 | 3.89 | F 79% | 0.37 | 0.66 | 1.38 | 0.80 |
| 43 | 3.95 | F 78% | 0.89 | 0.26 | 0.77 | 0.64 |
| 44 | 4.17 | F 75% | 0.27 | 0.72 | 0.41 | 0.47 |
| 45 | 4.21 | F 71% | −0.48 | 0.63 | 0.55 | 0.24 |
| 46 | 4.32 | F 79% | −0.21 | 0.29 | 0.32 | 0.14 |
| 47 | 4.38 | F 80% | −0.28 | 0.22 | 0.23 | 0.06 |
| 48 | 4.45 | F 85% | 0.27 | 0.48 | 0.13 | 0.30 |
| 49 | 4.54 | F 68% | 0.06 | −0.13 | −0.35 | −0.14 |
| 50 | 4.58 | F 74% | 0.51 | 0.45 | 0.44 | 0.47 |
| 51 | 4.72 | F 66% | 0.45 | 0.80 | 0.46 | 0.57 |
| 52 | 4.75 | F 75% | 0.65 | 0.03 | 0.27 | 0.32 |
| 53 | 4.81 | F 76% | 0.15 | 0.01 | 0.32 | 0.16 |
| 54 | 4.89 | F 76% | 0.65 | 0.41 | 0.46 | 0.51 |
| 55 | 4.98 | F 71% | 0.39 | 0.31 | 0.06 | 0.25 |
| 56 | 5.01 | F 62% | 0.15 | 0.51 | 0.36 | 0.34 |
| 57 | 5.10 | F 68% | 0.22 | 0.41 | 0.52 | 0.38 |
| 58 | 5.13 | F 77% | 0.01 | 0.22 | 0.21 | 0.15 |
| 59 | 5.19 | F 74% | 0.48 | 0.31 | 0.60 | 0.47 |
| 60 | 5.29 | F 81% | −0.18 | 0.30 | 0.38 | 0.17 |
| 61 | 5.33 | F 74% | 0.55 | 0.55 | 0.32 | 0.47 |
| 62 | 5.45 | F 79% | 0.38 | 0.62 | 0.33 | 0.44 |
| 63 | 5.53 | F 74% | 0.38 | −0.23 | 0.45 | 0.20 |
| 64 | 5.57 | F 81% | 0.78 | 0.40 | 0.38 | 0.52 |
| 65 | 5.65 | F 80% | 0.03 | −0.05 | 0.19 | 0.06 |
| 66 | 5.69 | F 79% | 0.02 | 0.05 | 0.31 | 0.12 |
| 67 | 5.71 | F 73% | 0.43 | 0.30 | 0.25 | 0.33 |
| 68 | 5.79 | F 78% | 0.25 | 0.36 | 0.28 | 0.29 |
| 69 | 5.86 | F 79% | 0.52 | 0.33 | 0.41 | 0.42 |
| 70 | 5.92 | F 76% | 0.44 | 0.51 | 0.31 | 0.42 |
| 71 | 6.06 | F 86% | 0.18 | −0.17 | 0.34 | 0.12 |
| 72 | 6.12 | F 78% | 0.38 | 0.23 | 0.21 | 0.27 |
| 73 | 6.26 | F 69% | 0.24 | 0.19 | 0.17 | 0.20 |
| 74 | 6.28 | F 75% | 0.64 | 0.66 | 0.26 | 0.52 |
| 75 | 6.40 | F 80% | 0.48 | 0.54 | 0.41 | 0.48 |
| 76 | 6.46 | F 83% | 0.59 | 0.29 | 0.35 | 0.41 |
| 77 | 6.50 | F 75% | 0.27 | 0.13 | 0.41 | 0.27 |
| 78 | 6.56 | F 81% | 0.97 | 0.24 | 0.18 | 0.46 |
| 79 | 6.62 | F 81% | 0.90 | 0.52 | 0.38 | 0.60 |
| 80 | 6.73 | F 72% | 0.46 | 0.30 | 0.41 | 0.39 |
| 81 | 6.80 | F 81% | 0.33 | −0.07 | 0.13 | 0.13 |
| 82 | 6.89 | F 76% | 0.35 | 0.56 | 0.35 | 0.42 |
| 83 | 6.98 | F 72% | 0.71 | 0.31 | 0.31 | 0.44 |
| 84 | 7.03 | F 83% | 0.48 | 0.24 | 0.28 | 0.33 |
| 85 | 7.08 | F 74% | 0.43 | 0.06 | 0.07 | 0.19 |
| 86 | 7.17 | F 65% | 0.22 | 0.38 | 0.22 | 0.27 |
| 87 | 7.20 | F 74% | 0.37 | 0.48 | 0.44 | 0.43 |
| 88 | 7.32 | F 79% | 0.42 | 0.38 | 0.45 | 0.42 |
| 89 | 7.41 | F 77% | 0.82 | 0.46 | 0.26 | 0.51 |
| 90 | 7.56 | F 76% | 0.72 | 0.48 | 0.32 | 0.51 |
| 91 | 7.66 | F 81% | 0.58 | 0.65 | 0.77 | 0.67 |
| 92 | 7.75 | F 79% | 0.47 | 0.27 | 0.24 | 0.33 |
| 93 | 7.83 | F 87% | 0.57 | 0.31 | 0.42 | 0.43 |
| 94 | 7.87 | F 75% | 0.60 | 0.66 | 0.43 | 0.56 |
| 95 | 7.90 | F 79% | 0.80 | 0.31 | 0.41 | 0.51 |
| 96 | 7.95 | F 74% | 0.74 | 0.40 | 0.58 | 0.57 |
| 97 | 8.04 | F 70% | 0.54 | 0.34 | 0.30 | 0.39 |
| 98 | 8.12 | F 81% | 0.64 | 0.50 | 0.35 | 0.50 |
| 99 | 8.23 | F 83% | 0.51 | 0.32 | 0.36 | 0.40 |
| 100 | 8.27 | F 83% | 0.67 | 0.67 | 0.28 | 0.54 |
| 101 | 8.38 | F 79% | 0.67 | 0.29 | 0.47 | 0.48 |
| 102 | 8.44 | F 70% | 0.63 | 0.32 | 0.35 | 0.43 |
| 103 | 8.54 | F 90% | 0.61 | 0.57 | 0.40 | 0.53 |
| 104 | 8.62 | F 92% | 0.52 | 0.49 | 0.33 | 0.45 |
| 105 | 8.68 | F 84% | 0.77 | 0.38 | 0.29 | 0.48 |
| 106 | 8.76 | F 83% | 0.66 | 0.49 | 0.49 | 0.55 |
| 107 | 8.79 | F 91% | 0.82 | 0.43 | 0.31 | 0.52 |
| 108 | 8.81 | F 88% | 0.79 | 0.50 | 0.45 | 0.58 |
| 109 | 8.92 | F 86% | 0.91 | 0.79 | 0.59 | 0.76 |
| 110 | 8.96 | F 87% | 0.41 | 0.31 | 0.42 | 0.38 |
| 111 | 9.09 | F 71% | 0.83 | 0.53 | 0.46 | 0.61 |
| 112 | 9.16 | F 91% | 0.57 | 0.74 | 0.26 | 0.52 |
| 113 | 9.23 | F 83% | 0.34 | 0.29 | 0.32 | 0.31 |
| 114 | 9.29 | F 84% | 0.29 | 0.42 | 0.20 | 0.30 |
| 115 | 9.41 | F 88% | 0.36 | 0.67 | 0.34 | 0.45 |
| 116 | 9.45 | F 76% | 0.36 | 0.86 | 0.22 | 0.48 |
| 117 | 9.69 | F 87% | 0.61 | 0.47 | 0.29 | 0.46 |
| 118 | 9.80 | F 78% | 0.53 | 0.64 | 0.43 | 0.53 |
| 119 | 9.89 | F 78% | 0.83 | 0.48 | 0.22 | 0.51 |
| 120 | 10.02 | F 63% | 0.49 | 0.40 | 0.15 | 0.35 |
| 121 | 10.31 | F 90% | 0.45 | 0.67 | 0.32 | 0.48 |
| 122 | 10.49 | F 74% | −0.08 | −0.36 | 0.30 | −0.05 |
| 123 | 10.82 | F 80% | −0.04 | −0.03 | 0.12 | 0.02 |
| 124 | 11.51 | F 86% | 0.04 | 0.01 | 0.17 | 0.07 |
| 125 | 11.60 | F 93% | 0.07 | 0.31 | 0.18 | 0.19 |
| 126 | 11.92 | F 88% | 0.19 | 0.37 | 0.24 | 0.27 |
| 127 | 12.64 | F 91% | −0.23 | 0.17 | 0.14 | 0.03 |
| 128 | 12.86 | F 98% | 0.53 | 0.43 | 0.16 | 0.37 |
| 129 | 13.21 | F 90% | 0.61 | 0.65 | 0.21 | 0.49 |
| 130 | 13.38 | F 96% | 0.48 | 0.63 | 0.35 | 0.49 |
| 131 | 13.53 | F 95% | 0.35 | 0.45 | 0.26 | 0.35 |
| 132 | 13.60 | F 92% | 0.54 | 0.81 | 0.35 | 0.57 |
| 133 | 13.68 | F 91% | 0.46 | 0.64 | 0.37 | 0.49 |
| 134 | 13.83 | F 94% | 0.46 | 0.57 | 0.44 | 0.49 |
| 135 | 14.03 | F 96% | 0.21 | 0.44 | 0.31 | 0.32 |
| 136 | 14.30 | F 92% | 0.27 | 0.64 | 0.27 | 0.39 |
| 137 | 14.35 | F 93% | 0.01 | 0.19 | 0.18 | 0.12 |
| 138 | 14.54 | F 92% | 0.34 | 0.54 | 0.20 | 0.36 |
| 139 | 14.72 | F 94% | 0.28 | 0.55 | 0.31 | 0.38 |
| 140 | 14.75 | F 94% | 0.34 | 0.33 | 0.30 | 0.32 |
| 141 | 14.78 | F 96% | 0.38 | 0.57 | 0.35 | 0.43 |
| 142 | 15.06 | F 94% | 0.52 | 0.67 | 0.31 | 0.50 |
| 143 | 15.08 | F 93% | 0.21 | 0.64 | 0.32 | 0.39 |
| 144 | 15.17 | F 96% | 0.08 | 0.09 | −0.04 | 0.04 |
| 145 | 15.36 | F 91% | 0.35 | 0.50 | 0.35 | 0.40 |
| 146 | 15.51 | F 92% | 0.12 | 0.29 | 0.10 | 0.17 |
| 147 | 15.64 | F 91% | 0.32 | 0.52 | 0.28 | 0.37 |
| 148 | 15.76 | F 94% | 0.26 | 0.40 | 0.37 | 0.34 |
| 149 | 15.93 | F 88% | 0.62 | 0.88 | 0.16 | 0.55 |
| 150 | 16.20 | F 90% | 0.11 | 0.66 | 0.30 | 0.36 |
| 151 | 16.26 | F 91% | 0.20 | 0.27 | 0.31 | 0.26 |
| 152 | 16.32 | F 90% | 0.37 | 0.28 | 0.16 | 0.27 |
| 153 | 16.52 | F 90% | 0.31 | 0.69 | 0.01 | 0.34 |
| 154 | 16.85 | F 91% | 0.35 | 0.25 | 0.35 | 0.32 |
| 155 | 18.14 | F 96% | 0.13 | 0.41 | 0.26 | 0.26 |
| 156 | 18.76 | F 94% | 0.11 | 0.17 | 0.23 | 0.17 |
| 157 | 18.91 | F 94% | 0.14 | 0.29 | 0.15 | 0.20 |
| 158 | 19.06 | F 92% | 0.19 | 0.26 | 0.12 | 0.19 |
| 159 | 19.28 | F 90% | 0.25 | 0.31 | 0.17 | 0.25 |
| 160 | 19.43 | F 90% | 0.32 | 0.45 | 0.16 | 0.31 |
| 161 | 19.45 | F 93% | 0.20 | 0.12 | 0.21 | 0.17 |
| 162 | 19.68 | F 94% | −0.09 | 0.36 | 0.06 | 0.11 |
| 163 | 20.06 | F 96% | 0.19 | 0.66 | 0.27 | 0.38 |
| 164 | 20.27 | F 89% | −0.01 | 0.03 | 0.04 | 0.02 |
| 165 | 20.46 | F 92% | −0.06 | 0.10 | −0.20 | −0.06 |
| 166 | 20.97 | F 91% | 0.19 | 0.15 | 0.20 | 0.18 |
| 167 | 21.11 | F 90% | 0.11 | −0.01 | 0.04 | 0.05 |
| 168 | 21.16 | F 90% | 0.07 | 0.13 | 0.13 | 0.11 |
| 169 | 21.36 | F 89% | 0.02 | 0.12 | −0.16 | −0.01 |
| 170 | 21.80 | F 92% | −0.01 | 0.18 | 0.13 | 0.10 |
| 171 | 22.07 | F 93% | 0.12 | 0.11 | 0.11 | 0.11 |
| 172 | 22.81 | F 96% | 0.09 | 0.07 | 0.07 | 0.08 |
| 173 | 22.90 | F 96% | 0.10 | 0.02 | 0.00 | 0.04 |
| 174 | 23.07 | F 95% | 0.23 | −0.01 | −0.07 | 0.05 |

Over the whole mesh, with the branches numbered by frequency at each wave vector:

| Branch | Range (THz) | Mean γ | Its standard deviation | Heat capacity at 300 K (k) | Mostly |
| --- | --- | --- | --- | --- | --- |
| 1 | 0.32i to 0.86 | 0.91 | 1.92 | 0.971 | F 51% |
| 2 | 0.26 to 1.03 | 1.00 | 0.91 | 0.999 | F 48% |
| 3 | 0.36 to 1.13 | 0.63 | 1.29 | 0.998 | F 47% |
| 4 | 0.88 to 1.26 | 0.61 | 0.60 | 0.997 | F 51% |
| 5 | 0.96 to 1.36 | 0.79 | 0.54 | 0.997 | F 50% |
| 6 | 1.04 to 1.45 | 0.91 | 0.61 | 0.997 | F 50% |
| 7 | 1.11 to 1.51 | 1.10 | 0.51 | 0.996 | F 52% |
| 8 | 1.17 to 1.57 | 1.07 | 0.51 | 0.996 | F 52% |
| 9 | 1.26 to 1.66 | 1.12 | 0.53 | 0.995 | F 53% |
| 10 | 1.32 to 1.69 | 1.04 | 0.55 | 0.995 | F 54% |
| 11 | 1.37 to 1.78 | 1.07 | 0.45 | 0.994 | F 55% |
| 12 | 1.50 to 1.85 | 1.14 | 0.46 | 0.994 | F 55% |
| 13 | 1.61 to 1.91 | 1.09 | 0.39 | 0.993 | F 59% |
| 14 | 1.71 to 2.00 | 1.23 | 0.46 | 0.993 | F 62% |
| 15 | 1.79 to 2.05 | 1.14 | 0.39 | 0.992 | F 62% |
| 16 | 1.85 to 2.12 | 1.31 | 0.46 | 0.991 | F 62% |
| 17 | 1.96 to 2.23 | 1.30 | 0.44 | 0.991 | F 63% |
| 18 | 2.01 to 2.31 | 1.31 | 0.41 | 0.990 | F 65% |
| 19 | 2.12 to 2.37 | 1.21 | 0.40 | 0.989 | F 67% |
| 20 | 2.18 to 2.43 | 1.08 | 0.39 | 0.989 | F 68% |
| 21 | 2.23 to 2.49 | 0.99 | 0.43 | 0.988 | F 68% |
| 22 | 2.31 to 2.59 | 0.99 | 0.41 | 0.987 | F 69% |
| 23 | 2.37 to 2.66 | 1.06 | 0.42 | 0.987 | F 71% |
| 24 | 2.42 to 2.75 | 1.06 | 0.43 | 0.986 | F 69% |
| 25 | 2.49 to 2.84 | 1.10 | 0.48 | 0.985 | F 70% |
| 26 | 2.54 to 2.88 | 0.99 | 0.36 | 0.984 | F 69% |
| 27 | 2.61 to 2.93 | 0.87 | 0.35 | 0.983 | F 68% |
| 28 | 2.70 to 3.02 | 0.84 | 0.33 | 0.983 | F 72% |
| 29 | 2.80 to 3.12 | 0.84 | 0.27 | 0.982 | F 72% |
| 30 | 2.89 to 3.18 | 0.84 | 0.25 | 0.981 | F 72% |
| 31 | 2.96 to 3.27 | 0.89 | 0.27 | 0.980 | F 73% |
| 32 | 3.07 to 3.34 | 0.84 | 0.25 | 0.979 | F 72% |
| 33 | 3.15 to 3.41 | 0.79 | 0.31 | 0.978 | F 75% |
| 34 | 3.22 to 3.47 | 0.71 | 0.21 | 0.977 | F 75% |
| 35 | 3.26 to 3.55 | 0.72 | 0.18 | 0.975 | F 75% |
| 36 | 3.37 to 3.60 | 0.77 | 0.21 | 0.974 | F 74% |
| 37 | 3.47 to 3.67 | 0.66 | 0.20 | 0.973 | F 74% |
| 38 | 3.52 to 3.73 | 0.57 | 0.20 | 0.972 | F 71% |
| 39 | 3.61 to 3.82 | 0.60 | 0.28 | 0.971 | F 70% |
| 40 | 3.68 to 3.88 | 0.58 | 0.22 | 0.970 | F 71% |
| 41 | 3.79 to 3.97 | 0.61 | 0.18 | 0.968 | F 72% |
| 42 | 3.88 to 4.03 | 0.55 | 0.17 | 0.967 | F 71% |
| 43 | 3.94 to 4.13 | 0.55 | 0.19 | 0.966 | F 73% |
| 44 | 4.08 to 4.19 | 0.52 | 0.14 | 0.964 | F 71% |
| 45 | 4.16 to 4.27 | 0.37 | 0.13 | 0.963 | F 73% |
| 46 | 4.26 to 4.37 | 0.34 | 0.13 | 0.961 | F 77% |
| 47 | 4.30 to 4.45 | 0.36 | 0.14 | 0.960 | F 76% |
| 48 | 4.41 to 4.50 | 0.36 | 0.15 | 0.959 | F 74% |
| 49 | 4.47 to 4.58 | 0.36 | 0.13 | 0.958 | F 73% |
| 50 | 4.52 to 4.63 | 0.40 | 0.12 | 0.956 | F 74% |
| 51 | 4.55 to 4.72 | 0.36 | 0.15 | 0.955 | F 73% |
| 52 | 4.66 to 4.79 | 0.36 | 0.12 | 0.954 | F 73% |
| 53 | 4.73 to 4.85 | 0.34 | 0.11 | 0.953 | F 74% |
| 54 | 4.78 to 4.92 | 0.36 | 0.11 | 0.951 | F 75% |
| 55 | 4.83 to 4.98 | 0.33 | 0.12 | 0.950 | F 74% |
| 56 | 4.89 to 5.06 | 0.34 | 0.11 | 0.949 | F 74% |
| 57 | 4.99 to 5.17 | 0.37 | 0.11 | 0.947 | F 74% |
| 58 | 5.08 to 5.21 | 0.39 | 0.10 | 0.945 | F 76% |
| 59 | 5.14 to 5.30 | 0.41 | 0.14 | 0.944 | F 75% |
| 60 | 5.23 to 5.36 | 0.33 | 0.10 | 0.942 | F 78% |
| 61 | 5.32 to 5.44 | 0.33 | 0.10 | 0.941 | F 77% |
| 62 | 5.38 to 5.51 | 0.36 | 0.12 | 0.939 | F 79% |
| 63 | 5.48 to 5.59 | 0.28 | 0.10 | 0.937 | F 79% |
| 64 | 5.52 to 5.65 | 0.34 | 0.10 | 0.936 | F 81% |
| 65 | 5.59 to 5.70 | 0.25 | 0.10 | 0.935 | F 81% |
| 66 | 5.65 to 5.77 | 0.28 | 0.14 | 0.933 | F 81% |
| 67 | 5.72 to 5.81 | 0.28 | 0.11 | 0.932 | F 81% |
| 68 | 5.78 to 5.85 | 0.30 | 0.11 | 0.931 | F 81% |
| 69 | 5.84 to 5.91 | 0.38 | 0.07 | 0.929 | F 82% |
| 70 | 5.90 to 6.01 | 0.35 | 0.10 | 0.928 | F 82% |
| 71 | 5.96 to 6.07 | 0.34 | 0.10 | 0.926 | F 80% |
| 72 | 6.04 to 6.17 | 0.37 | 0.09 | 0.924 | F 83% |
| 73 | 6.11 to 6.30 | 0.34 | 0.09 | 0.922 | F 80% |
| 74 | 6.22 to 6.38 | 0.37 | 0.13 | 0.920 | F 80% |
| 75 | 6.28 to 6.49 | 0.41 | 0.07 | 0.918 | F 79% |
| 76 | 6.33 to 6.52 | 0.42 | 0.11 | 0.917 | F 80% |
| 77 | 6.41 to 6.58 | 0.38 | 0.11 | 0.915 | F 79% |
| 78 | 6.52 to 6.71 | 0.33 | 0.10 | 0.912 | F 78% |
| 79 | 6.62 to 6.73 | 0.30 | 0.10 | 0.910 | F 77% |
| 80 | 6.70 to 6.83 | 0.24 | 0.10 | 0.908 | F 76% |
| 81 | 6.78 to 6.89 | 0.34 | 0.11 | 0.906 | F 77% |
| 82 | 6.83 to 6.98 | 0.32 | 0.07 | 0.904 | F 76% |
| 83 | 6.92 to 7.04 | 0.30 | 0.10 | 0.902 | F 78% |
| 84 | 7.00 to 7.11 | 0.31 | 0.09 | 0.900 | F 78% |
| 85 | 7.06 to 7.19 | 0.35 | 0.09 | 0.898 | F 79% |
| 86 | 7.15 to 7.26 | 0.43 | 0.09 | 0.896 | F 79% |
| 87 | 7.21 to 7.34 | 0.44 | 0.11 | 0.894 | F 79% |
| 88 | 7.31 to 7.44 | 0.42 | 0.09 | 0.892 | F 79% |
| 89 | 7.40 to 7.54 | 0.43 | 0.08 | 0.889 | F 80% |
| 90 | 7.46 to 7.61 | 0.47 | 0.09 | 0.887 | F 79% |
| 91 | 7.57 to 7.70 | 0.50 | 0.08 | 0.884 | F 80% |
| 92 | 7.63 to 7.81 | 0.42 | 0.08 | 0.882 | F 80% |
| 93 | 7.67 to 7.86 | 0.42 | 0.08 | 0.880 | F 79% |
| 94 | 7.80 to 7.95 | 0.46 | 0.09 | 0.878 | F 81% |
| 95 | 7.86 to 7.99 | 0.48 | 0.08 | 0.876 | F 82% |
| 96 | 7.93 to 8.06 | 0.51 | 0.07 | 0.874 | F 81% |
| 97 | 7.98 to 8.16 | 0.49 | 0.07 | 0.872 | F 81% |
| 98 | 8.03 to 8.20 | 0.49 | 0.11 | 0.870 | F 81% |
| 99 | 8.09 to 8.26 | 0.46 | 0.10 | 0.868 | F 83% |
| 100 | 8.20 to 8.35 | 0.45 | 0.07 | 0.866 | F 83% |
| 101 | 8.29 to 8.45 | 0.48 | 0.06 | 0.863 | F 84% |
| 102 | 8.35 to 8.52 | 0.46 | 0.06 | 0.861 | F 85% |
| 103 | 8.42 to 8.57 | 0.48 | 0.06 | 0.859 | F 86% |
| 104 | 8.52 to 8.64 | 0.52 | 0.06 | 0.857 | F 84% |
| 105 | 8.56 to 8.71 | 0.49 | 0.05 | 0.855 | F 86% |
| 106 | 8.64 to 8.79 | 0.48 | 0.05 | 0.853 | F 84% |
| 107 | 8.69 to 8.82 | 0.46 | 0.10 | 0.851 | F 85% |
| 108 | 8.81 to 8.96 | 0.43 | 0.08 | 0.848 | F 83% |
| 109 | 8.90 to 9.02 | 0.54 | 0.09 | 0.845 | F 82% |
| 110 | 8.96 to 9.06 | 0.54 | 0.08 | 0.843 | F 83% |
| 111 | 9.05 to 9.14 | 0.49 | 0.07 | 0.840 | F 82% |
| 112 | 9.12 to 9.21 | 0.48 | 0.06 | 0.839 | F 83% |
| 113 | 9.20 to 9.30 | 0.52 | 0.15 | 0.835 | F 83% |
| 114 | 9.29 to 9.50 | 0.42 | 0.13 | 0.831 | F 82% |
| 115 | 9.42 to 9.65 | 0.56 | 0.16 | 0.827 | F 85% |
| 116 | 9.47 to 9.77 | 0.45 | 0.13 | 0.823 | F 78% |
| 117 | 9.68 to 9.91 | 0.41 | 0.07 | 0.819 | F 78% |
| 118 | 9.72 to 10.04 | 0.47 | 0.08 | 0.815 | F 77% |
| 119 | 9.88 to 10.14 | 0.42 | 0.07 | 0.811 | F 76% |
| 120 | 10.02 to 10.25 | 0.46 | 0.06 | 0.806 | F 74% |
| 121 | 10.27 to 10.41 | 0.39 | 0.09 | 0.800 | F 74% |
| 122 | 10.47 to 10.67 | 0.06 | 0.11 | 0.793 | F 71% |
| 123 | 10.83 to 11.25 | 0.08 | 0.04 | 0.776 | F 82% |
| 124 | 11.41 to 11.58 | 0.11 | 0.02 | 0.761 | F 87% |
| 125 | 11.46 to 11.61 | 0.21 | 0.02 | 0.759 | F 94% |
| 126 | 11.90 to 12.31 | 0.26 | 0.01 | 0.738 | F 85% |
| 127 | 12.51 to 12.67 | 0.07 | 0.01 | 0.722 | F 89% |
| 128 | 12.86 to 12.92 | 0.33 | 0.02 | 0.710 | F 98% |
| 129 | 13.02 to 13.28 | 0.50 | 0.03 | 0.699 | F 90% |
| 130 | 13.38 to 13.63 | 0.46 | 0.04 | 0.688 | F 95% |
| 131 | 13.54 to 13.73 | 0.44 | 0.09 | 0.682 | F 94% |
| 132 | 13.60 to 13.90 | 0.44 | 0.06 | 0.678 | F 93% |
| 133 | 13.69 to 14.00 | 0.47 | 0.07 | 0.674 | F 93% |
| 134 | 13.84 to 14.11 | 0.36 | 0.09 | 0.669 | F 93% |
| 135 | 14.04 to 14.26 | 0.31 | 0.05 | 0.664 | F 94% |
| 136 | 14.20 to 14.38 | 0.34 | 0.04 | 0.658 | F 94% |
| 137 | 14.31 to 14.58 | 0.29 | 0.06 | 0.652 | F 93% |
| 138 | 14.51 to 14.71 | 0.31 | 0.04 | 0.647 | F 92% |
| 139 | 14.62 to 14.80 | 0.33 | 0.05 | 0.642 | F 93% |
| 140 | 14.74 to 14.99 | 0.37 | 0.05 | 0.638 | F 94% |
| 141 | 14.81 to 15.06 | 0.34 | 0.05 | 0.634 | F 93% |
| 142 | 14.99 to 15.23 | 0.31 | 0.05 | 0.629 | F 93% |
| 143 | 15.09 to 15.37 | 0.25 | 0.11 | 0.623 | F 94% |
| 144 | 15.19 to 15.47 | 0.32 | 0.12 | 0.620 | F 93% |
| 145 | 15.28 to 15.59 | 0.36 | 0.10 | 0.615 | F 93% |
| 146 | 15.51 to 15.68 | 0.36 | 0.12 | 0.610 | F 93% |
| 147 | 15.66 to 15.90 | 0.41 | 0.07 | 0.604 | F 91% |
| 148 | 15.77 to 15.97 | 0.37 | 0.04 | 0.600 | F 92% |
| 149 | 15.94 to 16.10 | 0.47 | 0.10 | 0.594 | F 89% |
| 150 | 16.05 to 16.27 | 0.28 | 0.07 | 0.589 | F 91% |
| 151 | 16.16 to 16.39 | 0.33 | 0.04 | 0.583 | F 90% |
| 152 | 16.32 to 16.54 | 0.35 | 0.06 | 0.579 | F 90% |
| 153 | 16.50 to 17.17 | 0.32 | 0.04 | 0.565 | F 90% |
| 154 | 16.88 to 18.17 | 0.25 | 0.04 | 0.546 | F 90% |
| 155 | 18.08 to 18.51 | 0.28 | 0.02 | 0.513 | F 94% |
| 156 | 18.28 to 18.80 | 0.20 | 0.02 | 0.503 | F 94% |
| 157 | 18.50 to 18.99 | 0.22 | 0.04 | 0.497 | F 94% |
| 158 | 18.68 to 19.16 | 0.25 | 0.04 | 0.492 | F 92% |
| 159 | 18.81 to 19.35 | 0.21 | 0.04 | 0.487 | F 93% |
| 160 | 19.11 to 19.48 | 0.23 | 0.08 | 0.478 | F 94% |
| 161 | 19.25 to 19.57 | 0.21 | 0.07 | 0.473 | F 93% |
| 162 | 19.43 to 19.70 | 0.11 | 0.03 | 0.469 | F 93% |
| 163 | 19.90 to 20.09 | 0.40 | 0.02 | 0.454 | F 96% |
| 164 | 20.27 to 20.39 | −0.01 | 0.02 | 0.443 | F 89% |
| 165 | 20.39 to 20.84 | −0.03 | 0.02 | 0.436 | F 90% |
| 166 | 20.94 to 21.06 | 0.04 | 0.06 | 0.421 | F 90% |
| 167 | 21.12 to 21.30 | 0.06 | 0.02 | 0.414 | F 90% |
| 168 | 21.16 to 21.63 | 0.10 | 0.02 | 0.407 | F 90% |
| 169 | 21.37 to 21.92 | 0.08 | 0.02 | 0.397 | F 92% |
| 170 | 21.80 to 22.06 | 0.10 | 0.01 | 0.391 | F 90% |
| 171 | 22.03 to 22.25 | 0.11 | 0.02 | 0.386 | F 91% |
| 172 | 22.70 to 22.84 | 0.06 | 0.01 | 0.367 | F 96% |
| 173 | 22.73 to 22.94 | 0.05 | 0.01 | 0.365 | F 96% |
| 174 | 22.81 to 23.11 | 0.06 | 0.00 | 0.362 | F 95% |

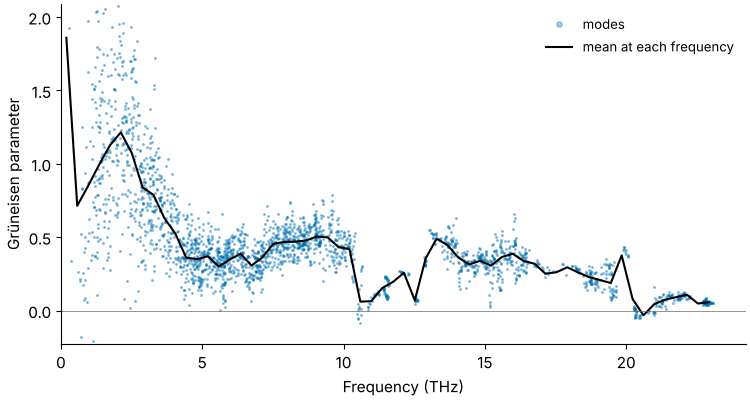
The volume Grüneisen parameters of 2,500 modes of S6 picked at random from the mesh, of which 24 lie outside the plot. A positive one softens as the crystal swells. Modes with a negative one hold 1.6% of the heat capacity at 300 K.

#### Expansion to first order

Warming at a fixed cell builds up a thermal pressure, positive in compression, whose slope with temperature is Σ c·γᵢ/V over the modes, where c is a mode's heat capacity. Letting the cell yield turns that into α = S·Σ c·γ/V. At 300 K, Cv = 2.4616 k per atom and V = 14.440 Å³ per atom, so Cv/V = 2.3537 MPa/K.

| Direction | γ, weighted by heat capacity | Thermal pressure's slope (MPa/K) | α (10⁻⁶/K) |
| --- | --- | --- | --- |
| xx | 0.466 | 1.098 | 19.94 |
| yy | 0.543 | 1.278 | 9.71 |
| zz | 0.567 | 1.334 | 38.05 |
| yz | 0.065 | 0.152 | −25.67 |
| xz | 0.073 | 0.171 | −9.04 |
| xy | 0.024 | 0.057 | −3.03 |

The first three add up to a volume coefficient of 67.7×10⁻⁶/K, and the shears are engineering strains. The tensor's principal values are 4.2, 20.0, 43.6×10⁻⁶/K. Zero-point motion alone swells the static cell by 0.99% in volume. The heat capacity at constant pressure adds T·V·α·C·α, which is 0.0249 k per atom at 300 K.

| T (K) | γ = αBV/Cv | α along a (10⁻⁶/K) | along b | along c | α volume | Volume over the static one (%) | Cp (J/(K mol of atoms)) |
| --- | --- | --- | --- | --- | --- | --- | --- |
| 30 | 1.062 | 1.30 | 1.92 | 11.76 | 18.78 | 1.016 | 2.428 |
| 40 | 0.921 | 2.86 | 2.61 | 15.34 | 24.83 | 1.037 | 3.701 |
| 50 | 0.819 | 4.41 | 3.16 | 18.10 | 29.75 | 1.065 | 4.985 |
| 75 | 0.672 | 8.06 | 4.26 | 22.78 | 39.30 | 1.152 | 8.039 |
| 100 | 0.600 | 11.09 | 5.21 | 25.77 | 46.45 | 1.259 | 10.656 |
| 125 | 0.557 | 13.44 | 6.07 | 27.83 | 51.90 | 1.383 | 12.822 |
| 150 | 0.528 | 15.22 | 6.84 | 29.31 | 56.07 | 1.518 | 14.618 |
| 200 | 0.491 | 17.61 | 8.07 | 31.25 | 61.81 | 1.814 | 17.368 |
| 250 | 0.468 | 19.04 | 8.95 | 32.40 | 65.38 | 2.132 | 19.301 |
| 300 | 0.453 | 19.94 | 9.57 | 33.14 | 67.69 | 2.465 | 20.674 |
| 350 | 0.443 | 20.54 | 10.02 | 33.63 | 69.26 | 2.808 | 21.669 |
| 400 | 0.436 | 20.95 | 10.34 | 33.97 | 70.36 | 3.157 | 22.407 |
| 450 | 0.431 | 21.25 | 10.57 | 34.21 | 71.15 | 3.511 | 22.967 |
| 500 | 0.427 | 21.47 | 10.75 | 34.39 | 71.74 | 3.868 | 23.403 |
| 600 | 0.422 | 21.76 | 11.00 | 34.64 | 72.53 | 4.590 | 24.033 |
| 700 | 0.419 | 21.94 | 11.16 | 34.79 | 73.03 | 5.318 | 24.465 |

Under 30 K the mesh is too coarse for the few modes that count. By 800 K the strain from warming has passed 1.7% in the mean or 3% in one direction, and a theory of first order gives no value.

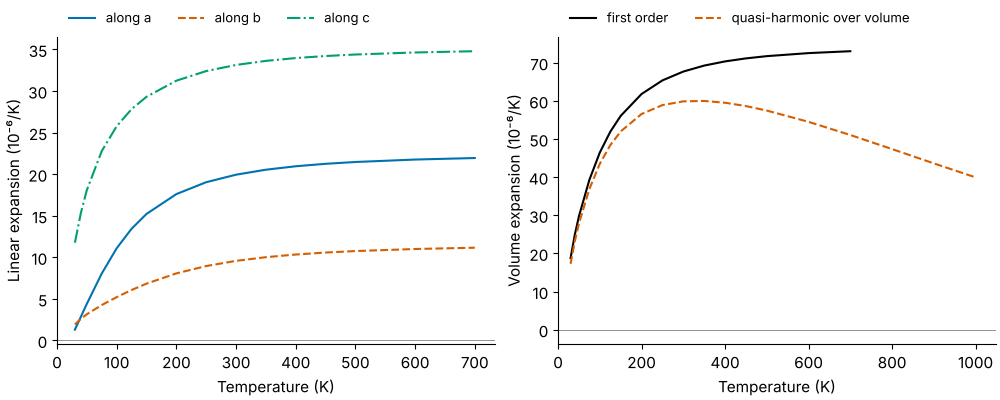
The coefficients of thermal expansion of S6, along the conventional cell's axes to first order (left) and of its volume (right). The first-order curves end before the strain from warming passes 1.7% in the mean or 3% in one direction. The quasi-harmonic curve ends where its least free energy leaves the volumes in the fit, or at 1,000 K.

#### The quasi-harmonic approximation over volume

At each of these volumes the cell's shape and the atoms were relaxed in the static potential, and the phonons were calculated again. Energies are in meV per atom, the static one being measured from the static minimum.

| Change (%) | Volume (Å³/atom) | Static energy | Static pressure (GPa) | Lowest mode (THz) | Mean (THz) | Phonons' free energy at 0 K | 300 K | 600 K | 900 K | In the fit |
| --- | --- | --- | --- | --- | --- | --- | --- | --- | --- | --- |
| −3.5 | 13.934 | 1.04 | 0.705 | 0.29i | 8.915 | 55.30 | 15.92 | −89.01 | −231.72 | yes |
| −2.0 | 14.151 | 0.32 | 0.370 | 0.30i | 8.870 | 55.02 | 15.28 | −90.21 | −233.49 | yes |
| −1.0 | 14.295 | 0.08 | 0.172 | 0.31i | 8.842 | 54.85 | 14.87 | −90.96 | −234.60 | yes |
| 0.0 | 14.440 | 0.00 | 0.000 | 0.31i | 8.817 | 54.70 | 14.49 | −91.67 | −235.64 | yes |
| 1.0 | 14.584 | 0.07 | −0.145 | 0.32i | 8.796 | 54.57 | 14.18 | −92.23 | −236.48 | yes |
| 2.0 | 14.728 | 0.26 | −0.269 | 0.32i | 8.779 | 54.46 | 13.91 | −92.72 | −237.19 | yes |
| 3.5 | 14.945 | 0.73 | −0.417 | 0.31i | 8.757 | 54.32 | 13.55 | −93.41 | −238.21 | yes |
| 5.0 | 15.162 | 1.38 | −0.542 | 0.29i | 8.735 | 54.19 | 13.19 | −94.07 | −239.17 | yes |
| 7.0 | 15.450 | 2.47 | −0.643 | 0.30i | 8.714 | 54.06 | 12.75 | −94.91 | −240.41 | yes |
| 9.5 | 15.811 | 3.67 | −0.534 | 0.35i | 8.731 | 54.16 | 12.89 | −94.63 | −240.00 | no |

Modes that are imaginary or under 0.1 THz are left out of the sums, and take their entropy with them. So the fit uses the longest run of volumes round the static one in which a real lowest mode keeps a third of its frequency, the share that is left out changes by under 0.05%, the cell relaxed, and the results lie on smooth curves.

The static energy is fitted by a third-order Birch–Murnaghan curve, which gives the calculated pressures within 0.01 GPa, and the phonons' free energy by a parabola, which misses it at 300 K by at most 0.049 meV per atom. Their sum F is least at the equilibrium volume. There B = V·∂²F/∂V², α = (∂s/∂V)/B with s the entropy, and Cp = Cv + T·V·B·α².

| T (K) | Volume (Å³/atom) | B (GPa) | α volume (10⁻⁶/K) | The same to first order | Cp (J/(K mol of atoms)) |
| --- | --- | --- | --- | --- | --- |
| 0 | 14.5813 | 15.4 | 0.0 | 0.0 | 0.000 |
| 50 | 14.5911 | 15.3 | 27.8 | 29.7 | 5.008 |
| 75 | 14.6029 | 15.2 | 36.9 | 39.3 | 8.065 |
| 100 | 14.6177 | 15.1 | 43.5 | 46.5 | 10.682 |
| 125 | 14.6343 | 15.0 | 48.4 | 51.9 | 12.845 |
| 150 | 14.6529 | 14.9 | 52.0 | 56.1 | 14.636 |
| 200 | 14.6927 | 14.6 | 56.6 | 61.8 | 17.371 |
| 250 | 14.7355 | 14.4 | 58.9 | 65.4 | 19.283 |
| 300 | 14.7795 | 14.3 | 59.9 | 67.7 | 20.632 |
| 350 | 14.8239 | 14.1 | 60.0 | 69.3 | 21.600 |
| 400 | 14.8682 | 14.0 | 59.5 | 70.4 | 22.307 |
| 450 | 14.9122 | 13.9 | 58.6 | 71.1 | 22.835 |
| 500 | 14.9554 | 13.9 | 57.5 | 71.7 | 23.236 |
| 600 | 15.0395 | 13.8 | 54.5 | 72.5 | 23.790 |
| 700 | 15.1191 | 13.9 | 51.1 | 73.0 | 24.139 |
| 800 | 15.1938 | 14.0 | 47.4 | none | 24.368 |
| 900 | 15.2632 | 14.3 | 43.6 | none | 24.523 |
| 1000 | 15.3268 | 14.6 | 39.9 | none | 24.630 |

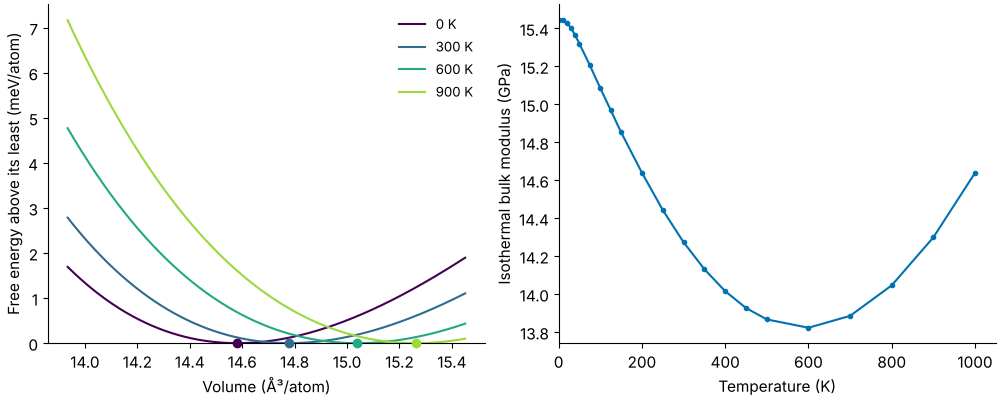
The fitted quasi-harmonic free energy of S6 against volume, each curve measured from its own lowest value, with a dot on each minimum that lies inside the range (left). The bulk modulus is the curvature at the minimum (right).

#### Error bars

The first-order calculation was repeated with a supercell of 1276 atoms, a mesh of 8×4×2 and strains of ±1.0%. Its lowest mode is 0.88i THz. At 300 K the two runs give the following.

| Run | α along a (10⁻⁶/K) | along b | along c | α volume | γ = αBV/Cv | Static B (GPa) | Cp (J/(K mol of atoms)) | Entropy (J/(K mol of atoms)) |
| --- | --- | --- | --- | --- | --- | --- | --- | --- |
| Main | 19.94 | 9.57 | 33.14 | 67.69 | 0.45 | 15.77 | 20.67 | 25.72 |
| Repeated | 20.25 | 9.73 | 33.90 | 68.86 | 0.46 | 15.77 | 20.66 | 25.64 |

The fit over volume was repeated without an outer volume.

| Fit | B (GPa) | α volume (10⁻⁶/K) |
| --- | --- | --- |
| All volumes | 14.27 | 59.88 |
| Without the smallest | 13.92 | 60.81 |
| Without the largest | 14.97 | 54.39 |

| Value | Source | Arithmetic | Change |
| --- | --- | --- | --- |
| Volume expansion, first order (10⁻⁶/K) | supercell, mesh and strain | 68.86 − 67.69 | 1.17 |
| Volume expansion, first order (10⁻⁶/K) | the two theories | 59.88 − 67.69 | −7.81 |
| Volume expansion, quasi-harmonic over volume (10⁻⁶/K) | the two theories | 67.69 − 59.88 | 7.81 |
| Volume expansion, quasi-harmonic over volume (10⁻⁶/K) | the fit's range | 54.39 − 59.88 | −5.49 |
| Grüneisen parameter, αBV/Cv | supercell, mesh and strain | 0.46 − 0.45 | 0.01 |
| Grüneisen parameter, αBV/Cv | the two theories | −7.81 × 0.0067, which is BV/Cv in 10⁶ K | −0.05 |
| Cp (J/(K mol of atoms)) | supercell, mesh and strain | 20.66 − 20.67 | −0.01 |
| Cp (J/(K mol of atoms)) | the expansion's bar | 2 × 7.90/67.69 × 0.21, which is Cp − Cv | 0.05 |
| Vibrational entropy (J/(K mol of atoms)) | supercell, mesh and strain | 25.64 − 25.72 | −0.08 |
| Static bulk modulus (GPa) | supercell, mesh and strain | 15.77 − 15.77 | 0.00 |
| Bulk modulus, quasi-harmonic over volume (GPa) | the fit's range | 14.97 − 14.27 | 0.70 |

A value's bar is the root of the sum of the squares of its changes, and at least one in the last place that is printed.

### The polymorph's values

| At 300 K | Value | Error bar | The bar covers |
| --- | --- | --- | --- |
| Volume expansion, first order (10⁻⁶/K) | 67.7 | ±7.9 | supercell, mesh and strain; the two theories |
| Volume expansion, quasi-harmonic over volume (10⁻⁶/K) | 59.9 | ±9.5 | the two theories; the fit's range |
| Grüneisen parameter, αBV/Cv | 0.45 | ±0.05 | supercell, mesh and strain; the two theories |
| Cp (J/(K mol of atoms)) | 20.67 | ±0.05 | supercell, mesh and strain; the expansion's bar |
| Vibrational entropy (J/(K mol of atoms)) | 25.72 | ±0.08 | supercell, mesh and strain |
| Static bulk modulus (GPa) | 15.8 | ±0.1 | supercell, mesh and strain |
| Bulk modulus, quasi-harmonic over volume (GPa) | 14.3 | ±0.7 | the fit's range |
| Cp (J/(g K)) | 0.486 | ±0.001 | supercell, mesh and strain; the expansion's bar |
| Debye temperature of the hot limit, from the mean square frequency (K) | 659 | not calculated | nothing |

The linear expansion of S6 at 300 K, to first order and in 10⁻⁶/K, is:

| Run | Along a | Along b | Along c | Least principal value | Middle | Greatest |
| --- | --- | --- | --- | --- | --- | --- |
| Main | 19.9 | 9.6 | 33.1 | 4.2 | 20.0 | 43.6 |
| Repeated with other settings | 20.3 | 9.7 | 33.9 | 3.5 | 20.3 | 45.0 |

As a test, six supercells were drawn from the harmonic phonons' own distribution of displacements, with zero-point motion. This is the rms force that the harmonic constants miss in them, as a share of the whole, at the first of 100, 300 and 600 K where it passes 40%. The test's supercell is smaller than the phonons', and has harmonic constants of its own. A large share need not shift an element's mean frequency much.

| T (K) | All atoms of S6 | F | Zr | In | Ta |
| --- | --- | --- | --- | --- | --- |
| 300 | 42% | 46% | 27% | 36% | 40% |

No bar covers anharmonicity beyond the quasi-harmonic level or the functional's error. For these phonons DFT's structure of S6 was relaxed afresh in the learned potential, which changed it by 2.7% in volume and up to 0.32 Å in an atom's place. The phonons are those of the result, which can differ from the search's structure too. With the force constants interpolated between the supercell's own wave vectors, S6 has imaginary modes down to 0.35i THz, which are left out of any sum that meets them. At q = (−1/16, 1/16, 1/8) in the conventional cell's reciprocal axes, interpolation gives 0.35i THz, and a supercell that holds that wave vector gives 0.20 THz. So that mode is an artefact of the interpolation. False softness tends to overstate the atoms' thermal motion, and makes other values that hang on the lowest modes less sure. In S6 42% of the rms force at 300 K isn't harmonic, so its values at that temperature and above are rough. No separate long-range electric term is added to the phonons, so the splitting of longitudinal from transverse optical modes is missing at Γ and rough near it. Values above room temperature assume that the phase survives.

The route over volume fits a parabola to the phonons' free energy and entropy. On the same volumes, other polynomials give:

| T (K) | Fit | Volume expansion (10⁻⁶/K) | Bulk modulus (GPa) |
| --- | --- | --- | --- |
| 600 | Parabola, as above | 54.5 | 13.8 |
| 600 | Cubic | 70.2 | 10.6 |
| 600 | Quartic | 63.7 | 11.3 |

So these quasi-harmonic values hang on the fit's order, which no bar covers. The higher orders also follow the noise more, so they don't replace the parabola's.

## Inelastic neutron scattering of polymorph S6

The phonons here are calculated in the learned interatomic potential that was used for the structure search.

A neutron that creates a phonon loses that phonon's energy, so the scattering at each momentum transfer Q maps the spectrum. For one mode of angular frequency ω and eigenvector e, the strength is |Σ b·exp(−Q·U·Q/2)·(Q·e)/√m|²·(n + 1)·ħ/(2ω). Σ runs over the primitive cell's N atoms, b is the natural element's coherent scattering length in pymatgen's table, U the atom's mean square displacement, m its mass and n the mode's occupation. The dynamical matrix is taken at Q with the atoms' positions in its phases, so e already holds the phase factor through which the atoms interfere. S(Q, E) is the sum of the strengths in an energy bin, averaged over the directions of Q, and divided by N and by the bin's width. Modes under 0.1 THz are left out.

### Polymorph S6

The phonons are the learned potential's, from a supercell of 3016 atoms. In each of 40 shells of Q, 0.25 1/Å thick, 100 vectors were drawn at random. The table gives S(Q, E) in thousandths of fm² per meV and atom, averaged over ranges of Q in 1/Å. Empty rows are skipped. Below the optical modes the scattering comes from few of the vectors, and is the least sure. Warming fills the low modes, but its thermal factor also weakens every one-phonon line, so the warm spectrum can lie under the cold one at high energies.

| Energy (meV) | 20 K, Q 0 to 2 | 20 K, Q 2 to 4 | 20 K, Q 4 to 6 | 20 K, Q 6 to 8 | 20 K, Q 8 to 10 | 300 K, Q 2 to 10 |
| --- | --- | --- | --- | --- | --- | --- |
| 0.0 to 2.5 | 1.6 | 13.6 | 38.0 | 70.5 | 104.8 | 244.9 |
| 2.5 to 5.0 | 4.0 | 55.3 | 126.6 | 221.4 | 295.4 | 382.0 |
| 5.0 to 7.5 | 4.0 | 60.0 | 142.2 | 243.9 | 324.3 | 309.8 |
| 7.5 to 9.9 | 3.0 | 51.6 | 118.7 | 206.1 | 270.0 | 199.9 |
| 9.9 to 12.4 | 2.4 | 40.9 | 94.7 | 170.5 | 222.2 | 138.4 |
| 12.4 to 14.9 | 2.1 | 34.2 | 78.5 | 139.2 | 185.0 | 102.0 |
| 14.9 to 17.4 | 1.9 | 24.7 | 60.7 | 102.3 | 136.5 | 69.4 |
| 17.4 to 19.9 | 2.1 | 26.8 | 63.3 | 108.3 | 149.4 | 66.6 |
| 19.9 to 22.4 | 2.3 | 21.9 | 53.6 | 94.7 | 129.3 | 53.9 |
| 22.4 to 24.9 | 2.9 | 23.4 | 59.8 | 98.1 | 137.0 | 52.7 |
| 24.9 to 27.3 | 2.3 | 17.0 | 41.2 | 69.2 | 97.5 | 33.9 |
| 27.3 to 29.8 | 2.3 | 16.3 | 39.4 | 67.4 | 93.9 | 30.3 |
| 29.8 to 32.3 | 2.2 | 13.5 | 32.5 | 58.3 | 78.2 | 24.8 |
| 32.3 to 34.8 | 3.0 | 15.5 | 38.0 | 66.3 | 92.0 | 27.6 |
| 34.8 to 37.3 | 3.1 | 13.5 | 32.7 | 60.3 | 83.3 | 25.0 |
| 37.3 to 39.8 | 2.1 | 9.4 | 22.7 | 40.5 | 57.1 | 17.3 |
| 39.8 to 42.3 | 1.4 | 6.9 | 16.2 | 29.7 | 40.9 | 12.6 |
| 42.3 to 44.7 | 0.5 | 2.8 | 6.8 | 12.5 | 17.8 | 5.6 |
| 44.7 to 47.2 | 0.2 | 1.5 | 3.7 | 6.1 | 9.7 | 3.4 |
| 47.2 to 49.7 | 0.5 | 3.1 | 7.5 | 13.8 | 20.7 | 6.4 |
| 49.7 to 52.2 | 0.3 | 2.0 | 5.5 | 8.9 | 13.7 | 4.6 |
| 52.2 to 54.7 | 0.3 | 2.2 | 6.1 | 10.3 | 14.0 | 4.2 |
| 54.7 to 57.2 | 0.4 | 4.0 | 11.0 | 17.9 | 27.4 | 8.5 |
| 57.2 to 59.7 | 0.7 | 5.0 | 13.7 | 23.0 | 34.2 | 10.9 |
| 59.7 to 62.1 | 0.8 | 4.8 | 13.7 | 22.5 | 34.8 | 10.3 |
| 62.1 to 64.6 | 1.0 | 4.8 | 14.2 | 24.0 | 34.3 | 10.5 |
| 64.6 to 67.1 | 0.8 | 4.0 | 11.1 | 18.1 | 27.0 | 8.2 |
| 67.1 to 69.6 | 0.6 | 2.4 | 6.1 | 10.6 | 16.2 | 4.6 |
| 69.6 to 72.1 | 0.3 | 1.1 | 3.2 | 5.4 | 8.3 | 2.2 |
| 72.1 to 74.6 | 0.1 | 0.2 | 0.7 | 1.1 | 1.8 | 0.5 |
| 74.6 to 77.0 | 0.4 | 1.6 | 4.7 | 8.0 | 11.3 | 3.5 |
| 77.0 to 79.5 | 0.8 | 2.8 | 7.8 | 13.3 | 20.0 | 5.8 |
| 79.5 to 82.0 | 0.6 | 2.3 | 5.7 | 9.8 | 15.3 | 4.0 |
| 82.0 to 84.5 | 0.4 | 1.6 | 4.5 | 7.2 | 11.2 | 2.8 |
| 84.5 to 87.0 | 0.1 | 1.4 | 3.4 | 5.8 | 8.5 | 1.8 |
| 87.0 to 89.5 | 0.2 | 1.7 | 4.2 | 7.4 | 10.8 | 2.1 |
| 89.5 to 92.0 | 0.5 | 1.9 | 5.3 | 8.9 | 12.6 | 2.6 |
| 92.0 to 94.4 | 0.4 | 1.3 | 3.1 | 6.1 | 8.2 | 1.8 |
| 94.4 to 96.9 | 0.3 | 0.9 | 2.3 | 4.1 | 6.2 | 1.2 |

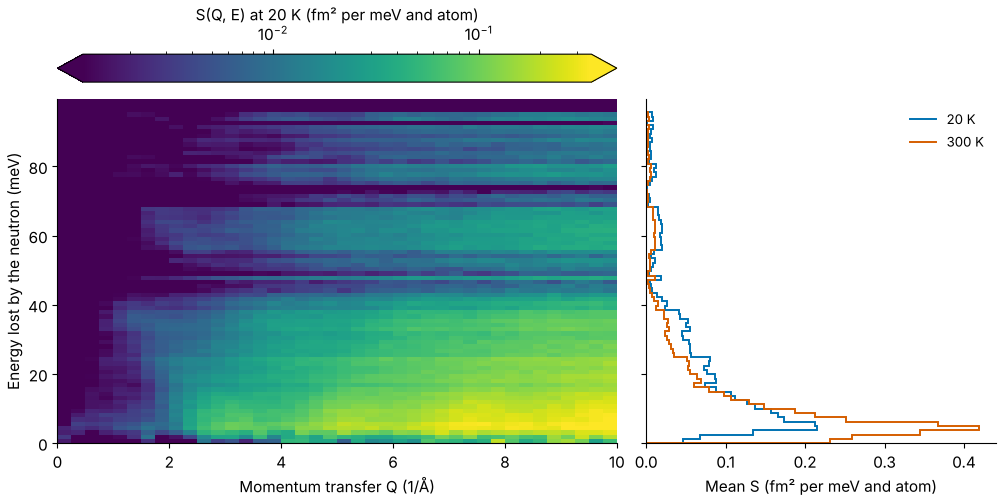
The coherent one-phonon scattering by a powder of S6 at 20 K (left, on a logarithmic scale), and its mean over Q from 2 to 10 1/Å at two temperatures (right). The speckle comes from sampling 100 vectors in each shell of Q.

These are the peaks of the mean spectrum at 20 K. A peak is a bin, 1.24 meV wide, that stands over three combined standard errors above the dip between it and any higher one. The search starts after the first bin that lies wholly above 0.1 THz, and at most the ten highest are listed.

| Energy (meV) | THz | S (fm² per meV and atom) | Standard error of S over ten batches of directions |
| --- | --- | --- | --- |
| 4.3 | 1.05 | 0.2146 | ±0.0037 |
| 18.0 | 4.36 | 0.0875 | ±0.0012 |
| 24.2 | 5.86 | 0.0802 | ±0.0010 |
| 32.9 | 7.96 | 0.0555 | ±0.0005 |
| 40.4 | 9.77 | 0.0268 | ±0.0003 |
| 47.8 | 11.57 | 0.0191 | ±0.0003 |
| 56.5 | 13.67 | 0.0200 | ±0.0002 |
| 61.5 | 14.87 | 0.0204 | ±0.0003 |
| 77.7 | 18.78 | 0.0122 | ±0.0003 |
| 80.2 | 19.38 | 0.0127 | ±0.0002 |

### Limits

As a test, six supercells were drawn from the harmonic phonons' own distribution of displacements, with zero-point motion. This is the rms force that the harmonic constants miss in them, as a share of the whole, at the first of 100, 300 and 600 K where it passes 40%. The test's supercell is smaller than the phonons', and has harmonic constants of its own. A large share need not shift an element's mean frequency much.

| T (K) | All atoms of S6 | F | Zr | In | Ta |
| --- | --- | --- | --- | --- | --- |
| 300 | 42% | 46% | 27% | 36% | 40% |

The bars cover the sampling alone. Incoherent scattering, absorption, scattering by several phonons and the modes' widths are left out, as is which Q and E an instrument can reach. For these phonons DFT's structure of S6 was relaxed afresh in the learned potential, which changed it by 2.7% in volume and up to 0.32 Å in an atom's place. The phonons are those of the result, which can differ from the search's structure too. With the force constants interpolated between the supercell's own wave vectors, S6 has imaginary modes down to 0.35i THz, which are left out of any sum that meets them. At q = (−1/16, 1/16, 1/8) in the conventional cell's reciprocal axes, interpolation gives 0.35i THz, and a supercell that holds that wave vector gives 0.20 THz. So that mode is an artefact of the interpolation. False softness tends to overstate the atoms' thermal motion, and makes other values that hang on the lowest modes less sure. In S6 42% of the rms force at 300 K isn't harmonic, so its values at that temperature and above are rough. No separate long-range electric term is added to the phonons, so the splitting of longitudinal from transverse optical modes is missing at Γ and rough near it. Neutrons are strongly absorbed by natural In, and that absorption is left out.

## Powder patterns and thermal motion of polymorph S6

DFT here is VASP in r²SCAN+rVV10.

The phonons here are calculated in the learned interatomic potential that was used for the structure search.

A powder pattern is how a laboratory would recognise the phase. The lines' places follow from the cell by Bragg's law, λ = 2d sin θ, and their strengths from the structure factor F = Σ f·exp(−2π² g·U·g)·exp(2πi g·r), summed over the atoms. Here g is the reciprocal vector of length 1/d, r an atom's place, U its tensor of mean square displacements, and f its scattering strength. For X-rays f starts at the atomic number and falls with sin θ/λ, and for neutrons it's a fixed length, which doesn't grow with the atomic number. Both come from standard tables for neutral, natural atoms. The wavelength is set to λ = 1.5406 Å (copper Kα₁) throughout.

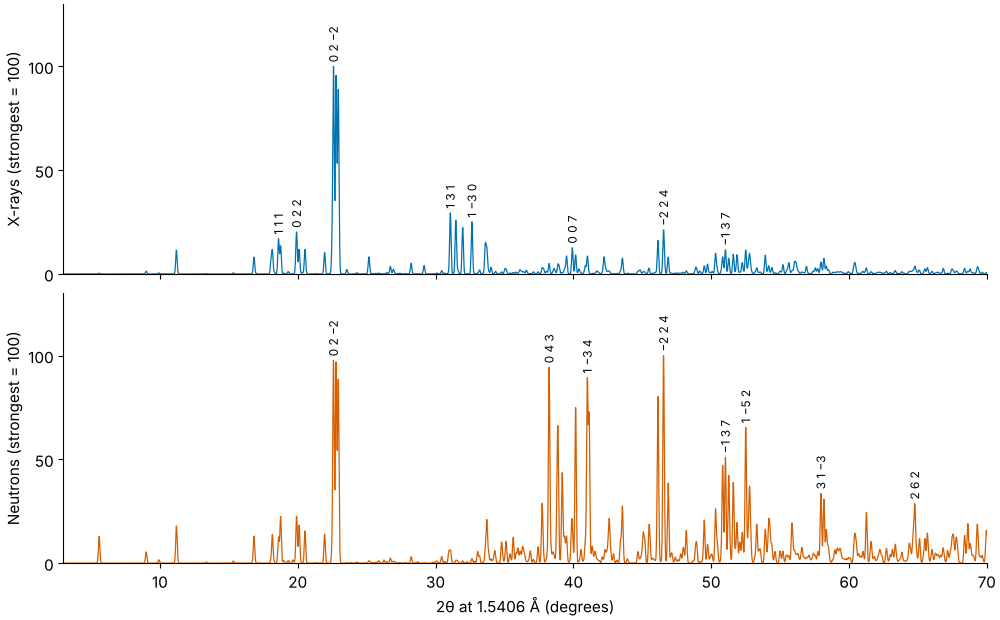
The calculated powder pattern of S6, for X-rays (top) and neutrons (bottom). Lines are given a full width of 0.12°, and some strong peaks are labelled, in the conventional cell of S6, by the reflection that adds the most at their top.

### Polymorph S6

DFT's static cell, in P1, has a = 5.301, b = 9.882 and c = 15.904 Å, with α = 81.2°, β = 82.4° and γ = 87.0°. The thermal strain comes from the learned potential's phonons in twelve strained cells. To first order it is the elastic compliance times Σ E·γ/V, where E is a mode's energy with its zero-point part, γ its Grüneisen tensor and V the volume. At 300 K that gives 0.76%, 0.42% and 1.13% along a, b and c. The cell then has a = 5.341, b = 9.923 and c = 16.081 Å, with α = 81.8°, β = 82.6° and γ = 87.0°, which is 2.5% larger in volume. The fractional coordinates are left as DFT's.

#### Thermal motion

An atom of mass m has U = Σ E·e·e*/(m·ω²), averaged over the mesh's wave vectors and summed over the branches, where E is a mode's energy with its zero-point part and e the atom's part of its eigenvector. These come from the learned potential's harmonic phonons, on a mesh of 12×6×4. A finite mesh misses a little of the longest waves' motion. At 300 K the distinct sites have the following, in Å², with B = 8π²U for the mean.

| Element and Wyckoff letter | x | y | z | Least U | Middle | Greatest | Mean U | B |
| --- | --- | --- | --- | --- | --- | --- | --- | --- |
| F a | 0.0097 | 0.7818 | 0.0510 | 0.0129 | 0.0212 | 0.0504 | 0.0282 | 2.22 |
| F a | 0.3096 | 0.6135 | 0.9932 | 0.0145 | 0.0160 | 0.0631 | 0.0312 | 2.46 |
| F a | 0.4677 | 0.4201 | 0.8778 | 0.0089 | 0.0247 | 0.0384 | 0.0240 | 1.90 |
| F a | 0.2828 | 0.1349 | 0.9087 | 0.0105 | 0.0243 | 0.0314 | 0.0220 | 1.74 |
| F a | 0.9446 | 0.3569 | 0.9419 | 0.0119 | 0.0232 | 0.0280 | 0.0211 | 1.66 |
| F a | 0.8788 | 0.5317 | 0.0624 | 0.0106 | 0.0300 | 0.0415 | 0.0274 | 2.16 |
| F a | 0.0527 | 0.4523 | 0.2064 | 0.0156 | 0.0366 | 0.0462 | 0.0328 | 2.59 |
| F a | 0.4141 | 0.7035 | 0.1342 | 0.0120 | 0.0429 | 0.1048 | 0.0532 | 4.20 |
| F a | 0.1513 | 0.8574 | 0.3008 | 0.0137 | 0.0429 | 0.0626 | 0.0397 | 3.14 |
| F a | 0.9183 | 0.7048 | 0.4492 | 0.0162 | 0.0238 | 0.0359 | 0.0253 | 2.00 |
| F a | 0.6631 | 0.0154 | 0.7649 | 0.0102 | 0.0208 | 0.0278 | 0.0196 | 1.54 |
| F a | 0.0152 | 0.6334 | 0.6025 | 0.0088 | 0.0189 | 0.0307 | 0.0195 | 1.54 |
| F a | 0.5940 | 0.5280 | 0.6896 | 0.0111 | 0.0231 | 0.0323 | 0.0221 | 1.75 |
| F a | 0.9992 | 0.3624 | 0.6397 | 0.0102 | 0.0128 | 0.0253 | 0.0161 | 1.27 |
| F a | 0.1099 | 0.3032 | 0.3575 | 0.0121 | 0.0346 | 0.0444 | 0.0303 | 2.40 |
| F a | 0.9375 | 0.6917 | 0.2020 | 0.0136 | 0.0367 | 0.0864 | 0.0456 | 3.60 |
| F a | 0.1688 | 0.4526 | 0.4757 | 0.0145 | 0.0229 | 0.0259 | 0.0211 | 1.67 |
| F a | 0.4485 | 0.2543 | 0.7378 | 0.0113 | 0.0186 | 0.0243 | 0.0181 | 1.43 |
| F a | 0.1181 | 0.5072 | 0.7625 | 0.0100 | 0.0191 | 0.0241 | 0.0177 | 1.40 |
| F a | 0.9066 | 0.2259 | 0.7884 | 0.0084 | 0.0206 | 0.0290 | 0.0194 | 1.53 |
| F a | 0.3270 | 0.5607 | 0.3160 | 0.0132 | 0.0356 | 0.0609 | 0.0366 | 2.89 |
| F a | 0.6689 | 0.4624 | 0.4273 | 0.0112 | 0.0195 | 0.0248 | 0.0185 | 1.46 |
| F a | 0.4860 | 0.6296 | 0.5508 | 0.0123 | 0.0163 | 0.0431 | 0.0239 | 1.89 |
| F a | 0.4231 | 0.4545 | 0.1089 | 0.0140 | 0.0182 | 0.0535 | 0.0286 | 2.26 |
| F a | 0.8514 | 0.2244 | 0.1315 | 0.0149 | 0.0533 | 0.0883 | 0.0521 | 4.12 |
| F a | 0.0416 | 0.8982 | 0.8688 | 0.0098 | 0.0264 | 0.0391 | 0.0251 | 1.98 |
| F a | 0.7921 | 0.6321 | 0.8962 | 0.0111 | 0.0230 | 0.0288 | 0.0210 | 1.66 |
| F a | 0.5203 | 0.8700 | 0.9384 | 0.0124 | 0.0203 | 0.0284 | 0.0204 | 1.61 |
| F a | 0.8197 | 0.0534 | 0.0157 | 0.0139 | 0.0349 | 0.0354 | 0.0281 | 2.21 |
| F a | 0.7295 | 0.9535 | 0.1758 | 0.0165 | 0.0481 | 0.0997 | 0.0548 | 4.33 |
| F a | 0.3599 | 0.1557 | 0.2066 | 0.0161 | 0.0395 | 0.0626 | 0.0394 | 3.11 |
| F a | 0.6096 | 0.3339 | 0.2871 | 0.0146 | 0.0337 | 0.0476 | 0.0320 | 2.53 |
| F a | 0.4645 | 0.2144 | 0.4515 | 0.0122 | 0.0207 | 0.0221 | 0.0184 | 1.45 |
| F a | 0.6084 | 0.9409 | 0.4696 | 0.0114 | 0.0299 | 0.0352 | 0.0255 | 2.01 |
| F a | 0.6000 | 0.3308 | 0.5836 | 0.0104 | 0.0130 | 0.0199 | 0.0144 | 1.14 |
| F a | 0.1047 | 0.0612 | 0.6718 | 0.0111 | 0.0136 | 0.0441 | 0.0229 | 1.81 |
| F a | 0.3284 | 0.8485 | 0.6070 | 0.0088 | 0.0219 | 0.0382 | 0.0230 | 1.81 |
| F a | 0.3274 | 0.0099 | 0.0799 | 0.0118 | 0.0203 | 0.0352 | 0.0224 | 1.77 |
| F a | 0.4967 | 0.2558 | 0.0286 | 0.0138 | 0.0303 | 0.0360 | 0.0267 | 2.11 |
| F a | 0.6257 | 0.8057 | 0.3352 | 0.0108 | 0.0402 | 0.0492 | 0.0334 | 2.64 |
| F a | 0.9791 | 0.7651 | 0.7276 | 0.0110 | 0.0219 | 0.0234 | 0.0188 | 1.48 |
| F a | 0.5970 | 0.0656 | 0.6101 | 0.0083 | 0.0198 | 0.0291 | 0.0191 | 1.50 |
| F a | 0.4463 | 0.7434 | 0.7676 | 0.0089 | 0.0225 | 0.0348 | 0.0221 | 1.74 |
| F a | 0.8190 | 0.0611 | 0.3232 | 0.0151 | 0.0455 | 0.0660 | 0.0422 | 3.33 |
| F a | 0.1028 | 0.9525 | 0.4553 | 0.0095 | 0.0285 | 0.0508 | 0.0296 | 2.34 |
| F a | 0.9935 | 0.1832 | 0.5389 | 0.0119 | 0.0138 | 0.0258 | 0.0172 | 1.35 |
| Zr a | 0.7876 | 0.1883 | 0.6717 | 0.0068 | 0.0093 | 0.0129 | 0.0097 | 0.77 |
| Zr a | 0.2978 | 0.6575 | 0.6740 | 0.0067 | 0.0104 | 0.0131 | 0.0101 | 0.79 |
| In a | 0.6225 | 0.4717 | 0.9815 | 0.0089 | 0.0121 | 0.0138 | 0.0116 | 0.92 |
| In a | 0.8145 | 0.5057 | 0.5458 | 0.0084 | 0.0108 | 0.0178 | 0.0123 | 0.97 |
| In a | 0.1911 | 0.3179 | 0.8347 | 0.0076 | 0.0101 | 0.0131 | 0.0102 | 0.81 |
| In a | 0.1652 | 0.9506 | 0.9751 | 0.0094 | 0.0129 | 0.0155 | 0.0126 | 1.00 |
| In a | 0.2984 | 0.0467 | 0.5418 | 0.0076 | 0.0101 | 0.0133 | 0.0104 | 0.82 |
| In a | 0.7287 | 0.8214 | 0.8264 | 0.0080 | 0.0101 | 0.0142 | 0.0108 | 0.85 |
| Ta a | 0.1388 | 0.6011 | 0.1217 | 0.0096 | 0.0157 | 0.0164 | 0.0139 | 1.10 |
| Ta a | 0.3931 | 0.3900 | 0.3761 | 0.0097 | 0.0121 | 0.0182 | 0.0133 | 1.05 |
| Ta a | 0.5960 | 0.1119 | 0.1185 | 0.0110 | 0.0197 | 0.0221 | 0.0176 | 1.39 |
| Ta a | 0.8737 | 0.8847 | 0.3802 | 0.0092 | 0.0127 | 0.0147 | 0.0122 | 0.96 |

| T (K) | Mean U of F | Mean U of Zr | Mean U of In | Mean U of Ta |
| --- | --- | --- | --- | --- |
| 0 | 0.0049 | 0.0012 | 0.0013 | 0.0012 |
| 100 | 0.0105 | 0.0036 | 0.0040 | 0.0049 |
| 200 | 0.0186 | 0.0067 | 0.0076 | 0.0096 |
| 300 | 0.0272 | 0.0099 | 0.0113 | 0.0142 |
| 400 | 0.0359 | 0.0131 | 0.0150 | 0.0190 |
| 600 | 0.0533 | 0.0196 | 0.0225 | 0.0284 |
| 900 | 0.0797 | 0.0293 | 0.0336 | 0.0425 |

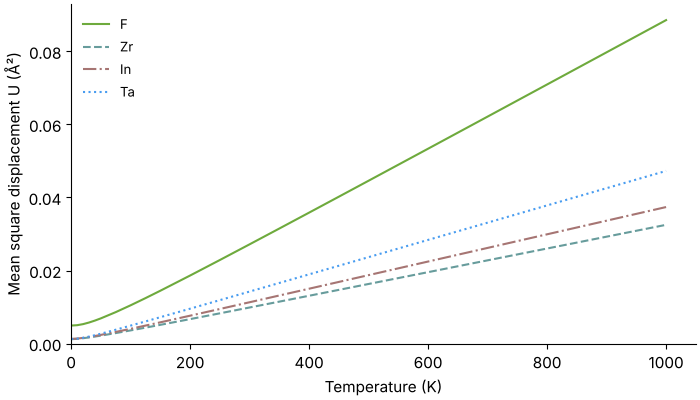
The harmonic mean square displacement along one direction in S6, averaged over directions and over each element's atoms. What remains at 0 K is zero-point motion.

#### The strongest X-ray line, worked through

For 0 2 −2, d = 3.9318 Å, so 2θ = 22.60° and sin θ/λ = 0.1272 per Å. Each element's sum is over its atoms in the calculated cell of 58, and holds their phases and thermal factors.

| Element | f (electrons) | Sum, real part | Imaginary part |
| --- | --- | --- | --- |
| F | 7.92 | 5.023 | 0.099 |
| Zr | 34.90 | 1.932 | 0.002 |
| In | 43.96 | 5.711 | −1.104 |
| Ta | 66.86 | 3.868 | −0.105 |

Adding f times each sum gives |F| = 619.3 electrons. The line's strength is |F|² times the number of equivalent reflections, 2, times the Lorentz and polarisation factor (1 + cos²2θ)/(sin²θ·cos θ) = 49.2. Neutrons have the same form without the factor 1 + cos²2θ.

#### Lines

From 2θ = 3.1° to 70°, 406 distinct reflections reach 1% of the strongest for X-rays or for neutrons. These are the 150 strongest. Reflections that overlap are listed apart.

| h k l | d (Å) | 2θ (°) | Equivalents | X-ray F (electrons) | X-ray strength (strongest = 100) | Neutron F (fm) | Neutron strength (strongest = 100) |
| --- | --- | --- | --- | --- | --- | --- | --- |
| 0 0 1 | 15.7936 | 5.59 | 2 | 9.3 | 0.4 | 8.5 | 13.4 |
| 0 1 0 | 9.8143 | 9.00 | 2 | 28.3 | 1.4 | 8.9 | 5.6 |
| 0 0 2 | 7.8968 | 11.20 | 2 | 102.5 | 11.5 | 19.5 | 17.7 |
| 0 0 3 | 5.2645 | 16.83 | 2 | 131.1 | 8.2 | 25.4 | 13.5 |
| 0 2 0 | 4.9072 | 18.06 | 2 | 120.3 | 6.0 | 8.0 | 1.2 |
| 0 2 1 | 4.8809 | 18.16 | 2 | 162.8 | 10.9 | 27.9 | 14.0 |
| 1 1 1 | 4.7650 | 18.61 | 2 | 209.8 | 17.2 | 27.3 | 12.8 |
| 1 1 0 | 4.7266 | 18.76 | 2 | 188.7 | 13.7 | 37.0 | 23.1 |
| 1 −1 1 | 4.4619 | 19.88 | 2 | 132.1 | 5.9 | 18.0 | 4.9 |
| 0 2 2 | 4.4526 | 19.92 | 2 | 217.8 | 16.1 | 36.3 | 19.8 |
| 1 1 2 | 4.4133 | 20.10 | 2 | 190.5 | 12.1 | 35.8 | 18.9 |
| 1 1 −1 | 4.3235 | 20.53 | 2 | 194.6 | 12.1 | 33.7 | 16.0 |
| 1 −1 2 | 4.0458 | 21.95 | 2 | 194.9 | 10.5 | 34.2 | 14.5 |
| 0 0 4 | 3.9484 | 22.50 | 2 | 213.7 | 12.0 | 23.5 | 6.5 |
| 0 2 −2 | 3.9318 | 22.60 | 2 | 619.3 | 100.0 | 92.3 | 100.0 |
| −1 1 2 | 3.8998 | 22.78 | 2 | 615.1 | 97.0 | 92.9 | 99.6 |
| 1 1 3 | 3.8732 | 22.94 | 2 | 583.2 | 85.9 | 89.0 | 90.2 |
| 0 2 3 | 3.8655 | 22.99 | 2 | 159.5 | 6.4 | 11.1 | 1.4 |
| 1 −1 3 | 3.5362 | 25.16 | 2 | 196.0 | 8.0 | 10.3 | 1.0 |
| 0 0 5 | 3.1587 | 28.23 | 2 | 180.0 | 5.3 | 20.5 | 3.2 |
| 0 3 −2 | 2.8848 | 30.97 | 2 | 5.2 | 0.0 | 25.6 | 4.2 |
| 1 3 1 | 2.8759 | 31.07 | 2 | 474.1 | 29.9 | 27.4 | 4.8 |
| 0 2 5 | 2.8404 | 31.47 | 2 | 449.7 | 26.2 | 13.8 | 1.2 |
| 1 1 −4 | 2.7971 | 31.97 | 2 | 427.3 | 22.8 | 13.6 | 1.1 |
| 1 −3 0 | 2.7413 | 32.64 | 2 | 463.5 | 25.7 | 19.9 | 2.3 |
| 1 3 3 | 2.7076 | 33.06 | 2 | 17.1 | 0.0 | 30.5 | 5.3 |
| 2 0 1 | 2.6642 | 33.61 | 2 | 355.4 | 14.2 | 32.6 | 5.9 |
| 1 −1 5 | 2.6557 | 33.72 | 2 | 325.1 | 11.8 | 58.4 | 18.7 |
| 2 0 0 | 2.6466 | 33.84 | 2 | 108.6 | 1.3 | 30.0 | 4.9 |
| 1 −2 4 | 2.6131 | 34.29 | 2 | 31.7 | 0.1 | 31.1 | 5.1 |
| 1 0 −5 | 2.5764 | 34.79 | 2 | 76.0 | 0.6 | 32.9 | 5.6 |
| −1 1 5 | 2.5529 | 35.12 | 2 | 133.9 | 1.8 | 45.5 | 10.5 |
| 1 3 −2 | 2.5173 | 35.64 | 2 | 87.5 | 0.8 | 51.2 | 13.0 |
| 0 2 −5 | 2.5034 | 35.84 | 2 | 97.2 | 0.9 | 31.5 | 4.9 |
| 1 1 6 | 2.4944 | 35.98 | 2 | 36.3 | 0.1 | 38.7 | 7.3 |
| −2 1 1 | 2.4701 | 36.34 | 2 | 43.8 | 0.2 | 29.5 | 4.2 |
| 1 1 −5 | 2.4353 | 36.88 | 2 | 28.4 | 0.1 | 35.0 | 5.7 |
| 2 2 1 | 2.4001 | 37.44 | 2 | 110.5 | 1.1 | 42.5 | 8.2 |
| 2 2 2 | 2.3825 | 37.73 | 2 | 130.6 | 1.5 | 63.8 | 18.2 |
| 1 −3 3 | 2.3814 | 37.75 | 2 | 129.9 | 1.5 | 51.0 | 11.6 |
| 0 4 3 | 2.3517 | 38.24 | 2 | 246.6 | 5.1 | 148.9 | 96.6 |
| 2 1 −2 | 2.3447 | 38.36 | 2 | 9.7 | 0.0 | 41.6 | 7.5 |
| 1 3 −3 | 2.3178 | 38.82 | 2 | 84.8 | 0.6 | 83.6 | 29.6 |
| 2 2 3 | 2.3140 | 38.89 | 2 | 225.7 | 4.1 | 112.4 | 53.4 |
| 2 −2 0 | 2.2969 | 39.19 | 2 | 88.5 | 0.6 | 103.1 | 44.4 |
| 1 4 1 | 2.2912 | 39.29 | 2 | 65.1 | 0.3 | 35.6 | 5.3 |
| 2 −2 1 | 2.2868 | 39.37 | 2 | 177.2 | 2.5 | 52.1 | 11.2 |
| 2 2 −1 | 2.2792 | 39.51 | 2 | 329.1 | 8.5 | 51.4 | 10.8 |
| −2 2 1 | 2.2594 | 39.87 | 2 | 63.3 | 0.3 | 58.1 | 13.6 |
| 0 4 −2 | 2.2565 | 39.92 | 2 | 125.4 | 1.2 | 37.8 | 5.8 |
| 0 0 7 | 2.2562 | 39.93 | 2 | 352.4 | 9.5 | 26.1 | 2.7 |
| −1 1 6 | 2.2434 | 40.16 | 2 | 351.0 | 9.3 | 139.4 | 77.5 |
| 1 4 3 | 2.2226 | 40.56 | 2 | 59.0 | 0.3 | 41.0 | 6.6 |
| 2 2 4 | 2.2066 | 40.86 | 2 | 227.7 | 3.8 | 46.7 | 8.4 |
| 1 −3 4 | 2.1990 | 41.01 | 2 | 301.7 | 6.6 | 145.7 | 81.6 |
| −1 4 1 | 2.1985 | 41.02 | 2 | 59.4 | 0.3 | 34.5 | 4.6 |
| 1 1 7 | 2.1921 | 41.15 | 2 | 15.2 | 0.0 | 136.1 | 70.8 |
| −2 2 2 | 2.1809 | 41.37 | 2 | 40.1 | 0.1 | 41.2 | 6.4 |
| 2 1 5 | 2.1699 | 41.59 | 2 | 67.0 | 0.3 | 37.5 | 5.3 |
| 2 −2 3 | 2.1387 | 42.22 | 2 | 347.1 | 8.2 | 11.1 | 0.4 |
| 0 1 −7 | 2.1355 | 42.29 | 2 | 52.7 | 0.2 | 39.4 | 5.7 |
| 2 3 2 | 2.1229 | 42.55 | 2 | 67.4 | 0.3 | 42.5 | 6.5 |
| 1 3 −4 | 2.1200 | 42.61 | 2 | 133.3 | 1.2 | 70.8 | 18.0 |
| 1 2 7 | 2.1059 | 42.91 | 2 | 43.9 | 0.1 | 36.6 | 4.8 |
| −1 4 3 | 2.0824 | 43.42 | 2 | 86.1 | 0.5 | 43.3 | 6.5 |
| 2 2 5 | 2.0761 | 43.56 | 2 | 342.6 | 7.4 | 89.1 | 27.4 |
| 2 2 −3 | 2.0266 | 44.68 | 2 | 133.8 | 1.1 | 35.5 | 4.2 |
| 2 3 4 | 2.0099 | 45.07 | 2 | 53.2 | 0.2 | 39.8 | 5.1 |
| 2 −3 1 | 2.0099 | 45.07 | 2 | 121.5 | 0.9 | 52.3 | 8.9 |
| −2 3 1 | 2.0055 | 45.18 | 2 | 119.6 | 0.8 | 48.8 | 7.7 |
| −1 1 7 | 1.9921 | 45.50 | 2 | 128.1 | 0.9 | 69.8 | 15.6 |
| 0 4 −4 | 1.9659 | 46.14 | 2 | 543.0 | 16.4 | 157.8 | 77.9 |
| −2 2 4 | 1.9499 | 46.54 | 2 | 538.8 | 15.8 | 168.5 | 87.5 |
| 1 3 7 | 1.9477 | 46.59 | 2 | 289.5 | 4.6 | 73.1 | 16.4 |
| 2 2 6 | 1.9366 | 46.88 | 2 | 387.5 | 8.0 | 99.1 | 29.9 |
| 2 3 −2 | 1.9359 | 46.89 | 2 | 29.8 | 0.0 | 38.0 | 4.4 |
| 1 3 −5 | 1.9358 | 46.90 | 2 | 55.0 | 0.2 | 45.1 | 6.2 |
| −2 1 5 | 1.9016 | 47.79 | 2 | 90.1 | 0.4 | 39.4 | 4.6 |
| 2 −3 3 | 1.8949 | 47.97 | 2 | 109.8 | 0.6 | 44.1 | 5.7 |
| 2 2 −4 | 1.8864 | 48.20 | 2 | 113.7 | 0.6 | 61.6 | 11.0 |
| 2 4 2 | 1.8622 | 48.87 | 2 | 203.0 | 2.0 | 46.6 | 6.1 |
| 2 4 1 | 1.8590 | 48.96 | 2 | 133.5 | 0.9 | 46.5 | 6.1 |
| 2 4 3 | 1.8399 | 49.50 | 2 | 288.7 | 3.9 | 86.6 | 20.8 |
| 2 0 7 | 1.8320 | 49.73 | 2 | 304.6 | 4.3 | 47.9 | 6.3 |
| 1 5 −1 | 1.8121 | 50.31 | 2 | 462.6 | 9.8 | 98.2 | 26.0 |
| 2 −3 4 | 1.8077 | 50.44 | 2 | 99.4 | 0.4 | 47.9 | 6.2 |
| 2 4 4 | 1.7947 | 50.83 | 2 | 425.1 | 8.1 | 134.0 | 47.7 |
| −1 3 7 | 1.7882 | 51.03 | 2 | 479.1 | 10.1 | 135.6 | 48.5 |
| 1 3 8 | 1.7805 | 51.27 | 2 | 406.5 | 7.2 | 122.3 | 39.2 |
| 1 2 −7 | 1.7773 | 51.37 | 2 | 93.5 | 0.4 | 40.2 | 4.2 |
| 1 3 −6 | 1.7699 | 51.60 | 2 | 460.3 | 9.1 | 112.4 | 32.7 |
| 2 −4 0 | 1.7695 | 51.61 | 2 | 86.6 | 0.3 | 41.5 | 4.5 |
| 3 1 1 | 1.7649 | 51.76 | 2 | 101.3 | 0.4 | 44.2 | 5.0 |
| 2 0 −6 | 1.7611 | 51.88 | 2 | 421.6 | 7.6 | 81.0 | 16.8 |
| 0 0 9 | 1.7548 | 52.07 | 2 | 103.1 | 0.4 | 55.2 | 7.8 |
| 1 1 9 | 1.7489 | 52.27 | 2 | 280.5 | 3.3 | 55.3 | 7.7 |
| 1 −5 2 | 1.7414 | 52.51 | 2 | 498.7 | 10.3 | 161.9 | 66.0 |
| 3 1 3 | 1.7358 | 52.69 | 2 | 294.9 | 3.6 | 59.4 | 8.8 |
| −2 4 2 | 1.7330 | 52.78 | 2 | 442.9 | 8.0 | 111.9 | 31.3 |
| 2 4 5 | 1.7316 | 52.83 | 2 | 182.7 | 1.4 | 52.7 | 6.9 |
| 0 2 9 | 1.7298 | 52.89 | 2 | 214.1 | 1.9 | 46.6 | 5.4 |
| 1 1 −8 | 1.7171 | 53.31 | 2 | 270.8 | 2.9 | 88.2 | 19.1 |
| 3 1 −1 | 1.7092 | 53.57 | 2 | 137.0 | 0.7 | 43.7 | 4.7 |
| 1 −3 7 | 1.6994 | 53.91 | 2 | 351.2 | 4.8 | 58.6 | 8.3 |
| −3 1 1 | 1.6986 | 53.94 | 2 | 338.0 | 4.4 | 49.7 | 6.0 |
| 3 1 4 | 1.6919 | 54.17 | 2 | 320.4 | 4.0 | 87.0 | 18.1 |
| 3 −1 3 | 1.6892 | 54.26 | 2 | 62.1 | 0.1 | 78.3 | 14.6 |
| −2 4 3 | 1.6861 | 54.37 | 2 | 77.9 | 0.2 | 42.9 | 4.4 |
| 2 0 8 | 1.6850 | 54.41 | 2 | 279.6 | 3.0 | 46.8 | 5.2 |
| 3 0 −2 | 1.6785 | 54.63 | 2 | 99.0 | 0.4 | 47.5 | 5.3 |
| 0 6 1 | 1.6505 | 55.64 | 2 | 386.5 | 5.4 | 39.0 | 3.5 |
| 2 −2 7 | 1.6447 | 55.85 | 2 | 164.8 | 1.0 | 84.6 | 16.3 |
| −1 3 8 | 1.6429 | 55.92 | 2 | 129.8 | 0.6 | 45.2 | 4.6 |
| −1 5 5 | 1.6390 | 56.06 | 2 | 379.5 | 5.1 | 44.4 | 4.5 |
| 2 4 −3 | 1.6363 | 56.17 | 2 | 361.0 | 4.6 | 35.5 | 2.8 |
| 2 5 1 | 1.6256 | 56.57 | 2 | 105.6 | 0.4 | 48.4 | 5.2 |
| 3 1 −3 | 1.5899 | 57.96 | 2 | 392.5 | 5.1 | 119.7 | 30.8 |
| 0 2 −9 | 1.5845 | 58.18 | 2 | 383.9 | 4.8 | 106.4 | 24.2 |
| 1 1 10 | 1.5843 | 58.18 | 2 | 295.3 | 2.9 | 59.0 | 7.4 |
| 3 −1 5 | 1.5802 | 58.35 | 2 | 319.3 | 3.3 | 83.3 | 14.8 |
| −2 2 7 | 1.5766 | 58.49 | 2 | 119.8 | 0.5 | 47.9 | 4.9 |
| 3 1 6 | 1.5650 | 58.97 | 2 | 98.5 | 0.3 | 44.7 | 4.2 |
| 0 4 9 | 1.5308 | 60.42 | 2 | 209.6 | 1.3 | 61.7 | 7.7 |
| 3 2 −3 | 1.5283 | 60.53 | 2 | 78.7 | 0.2 | 55.2 | 6.1 |
| 3 1 −4 | 1.5174 | 61.01 | 2 | 134.3 | 0.5 | 47.6 | 4.5 |
| 3 −1 6 | 1.5118 | 61.26 | 2 | 291.3 | 2.5 | 112.0 | 24.8 |
| 0 6 −3 | 1.5043 | 61.60 | 2 | 185.6 | 1.0 | 65.0 | 8.3 |
| −1 5 7 | 1.4800 | 62.73 | 2 | 61.0 | 0.1 | 48.0 | 4.4 |
| 3 3 6 | 1.4711 | 63.15 | 2 | 74.2 | 0.2 | 59.5 | 6.7 |
| −2 2 8 | 1.4668 | 63.36 | 2 | 235.6 | 1.5 | 66.8 | 8.4 |
| 0 2 −10 | 1.4463 | 64.36 | 2 | 155.8 | 0.6 | 64.9 | 7.8 |
| 1 −3 9 | 1.4443 | 64.46 | 2 | 88.3 | 0.2 | 49.4 | 4.5 |
| 1 −5 6 | 1.4406 | 64.65 | 2 | 167.2 | 0.7 | 53.3 | 5.2 |
| 3 −1 7 | 1.4395 | 64.70 | 2 | 147.2 | 0.6 | 65.2 | 7.8 |
| 2 6 2 | 1.4379 | 64.78 | 2 | 360.4 | 3.4 | 116.6 | 24.8 |
| 2 6 1 | 1.4312 | 65.12 | 2 | 197.8 | 1.0 | 76.7 | 10.6 |
| 2 −2 9 | 1.4238 | 65.51 | 2 | 296.9 | 2.2 | 79.0 | 11.2 |
| 0 4 10 | 1.4202 | 65.69 | 2 | 312.4 | 2.4 | 78.6 | 11.1 |
| 2 2 −8 | 1.3986 | 66.84 | 2 | 330.0 | 2.6 | 56.3 | 5.5 |
| 1 −1 11 | 1.3872 | 67.46 | 2 | 265.1 | 1.7 | 68.5 | 8.1 |
| 2 6 −1 | 1.3850 | 67.59 | 2 | 154.3 | 0.6 | 79.5 | 10.9 |
| 1 7 1 | 1.3817 | 67.77 | 2 | 174.1 | 0.7 | 75.8 | 9.9 |
| 2 −6 0 | 1.3707 | 68.39 | 2 | 341.4 | 2.7 | 89.3 | 13.5 |
| 1 7 0 | 1.3669 | 68.60 | 2 | 134.9 | 0.4 | 68.2 | 7.8 |
| 3 −1 8 | 1.3663 | 68.63 | 2 | 132.1 | 0.4 | 68.3 | 7.9 |
| 1 7 4 | 1.3637 | 68.78 | 2 | 321.0 | 2.3 | 68.2 | 7.8 |
| −2 6 2 | 1.3624 | 68.86 | 2 | 121.9 | 0.3 | 50.6 | 4.3 |
| 0 6 8 | 1.3548 | 69.30 | 2 | 325.7 | 2.4 | 90.7 | 13.7 |
| 2 6 6 | 1.3538 | 69.36 | 2 | 47.3 | 0.1 | 50.9 | 4.3 |
| −2 6 3 | 1.3436 | 69.97 | 2 | 147.6 | 0.5 | 86.7 | 12.3 |

### Limits

As a test, six supercells were drawn from the harmonic phonons' own distribution of displacements, with zero-point motion. This is the rms force that the harmonic constants miss in them, as a share of the whole, at the first of 100, 300 and 600 K where it passes 40%. The test's supercell is smaller than the phonons', and has harmonic constants of its own. A large share need not shift an element's mean frequency much.

| T (K) | All atoms of S6 | F | Zr | In | Ta |
| --- | --- | --- | --- | --- | --- |
| 300 | 42% | 46% | 27% | 36% | 40% |

Texture, absorption, anomalous scattering and diffuse scattering are left out. The peaks' angles have no error bar, since the learned potential's relaxed structure is too far from DFT's for their lines to be compared. Neutrons are strongly absorbed by natural In, and that absorption is left out. For these phonons DFT's structure of S6 was relaxed afresh in the learned potential, which changed it by 2.7% in volume and up to 0.32 Å in an atom's place. Only the thermal motion and expansion come from the result, which can differ from the search's structure too. With the force constants interpolated between the supercell's own wave vectors, S6 has imaginary modes down to 0.35i THz, which are left out of any sum that meets them. At q = (−1/16, 1/16, 1/8) in the conventional cell's reciprocal axes, interpolation gives 0.35i THz, and a supercell that holds that wave vector gives 0.20 THz. So that mode is an artefact of the interpolation. False softness tends to overstate the atoms' thermal motion, and makes other values that hang on the lowest modes less sure. In S6 42% of the rms force at 300 K isn't harmonic, so its values at that temperature and above are rough. No separate long-range electric term is added to the phonons, so the splitting of longitudinal from transverse optical modes is missing at Γ and rough near it.

## Local structure and the atoms' vibrations of polymorph S6

The phonons here are calculated in the learned interatomic potential that was used for the structure search.

Total scattering and X-ray absorption fine structure see distances between atoms, blurred by vibration. Neighbours tend to move together, so the blur is less than their separate motions would give. For two atoms joined by the unit vector d, the mean square relative displacement is σ² = d·U₁·d + d·U₂·d − 2⟨(d·u₁)(d·u₂)⟩, where U is an atom's own mean square displacement and the last term is summed over all the phonons with their phases.

### Polymorph S6

The phonons are the learned potential's, from a supercell of 3016 atoms and a mesh of 12×6×4 wave vectors. Distances are those of its static structure, with no thermal expansion.

#### Near contacts

Each row is a set of contacts that symmetry makes equal, in the first shell of its two elements. Two elements are listed if their shortest distance is within 1.25 times the larger of their nearest-neighbour distances. A shell ends at the widest gap in their distances that begins within 1.35 times the shortest. σ² is in Å². The last column is the share of the two atoms' separate motion at 300 K that their moving together removes.

| Pair | Length (Å) | In the primitive cell | σ² at 20 K | σ² at 100 K | σ² at 200 K | σ² at 300 K | σ² at 450 K | σ² at 600 K | Correlation |
| --- | --- | --- | --- | --- | --- | --- | --- | --- | --- |
| Zr–F | 1.993 | 1 | 0.0022 | 0.0024 | 0.0028 | 0.0034 | 0.0044 | 0.0056 | 84% |
| Zr–F | 2.021 | 1 | 0.0021 | 0.0022 | 0.0024 | 0.0028 | 0.0036 | 0.0046 | 85% |
| Zr–F | 2.036 | 1 | 0.0022 | 0.0023 | 0.0026 | 0.0031 | 0.0041 | 0.0051 | 85% |
| Zr–F | 2.044 | 1 | 0.0024 | 0.0024 | 0.0028 | 0.0033 | 0.0043 | 0.0055 | 84% |
| Zr–F | 2.049 | 1 | 0.0022 | 0.0023 | 0.0026 | 0.0030 | 0.0039 | 0.0049 | 80% |
| Zr–F | 2.050 | 1 | 0.0023 | 0.0023 | 0.0026 | 0.0031 | 0.0040 | 0.0051 | 86% |
| Zr–F | 2.060 | 1 | 0.0025 | 0.0026 | 0.0030 | 0.0036 | 0.0048 | 0.0061 | 83% |
| Zr–F | 2.071 | 1 | 0.0024 | 0.0024 | 0.0028 | 0.0034 | 0.0044 | 0.0056 | 81% |
| Zr–F | 2.082 | 1 | 0.0023 | 0.0024 | 0.0028 | 0.0034 | 0.0045 | 0.0057 | 84% |
| Zr–F | 2.087 | 1 | 0.0023 | 0.0024 | 0.0028 | 0.0035 | 0.0046 | 0.0058 | 83% |
| Zr–F | 2.098 | 1 | 0.0026 | 0.0027 | 0.0031 | 0.0038 | 0.0051 | 0.0065 | 83% |
| Zr–F | 2.117 | 1 | 0.0026 | 0.0027 | 0.0032 | 0.0040 | 0.0053 | 0.0068 | 76% |
| Zr–F | 2.120 | 1 | 0.0027 | 0.0029 | 0.0034 | 0.0042 | 0.0057 | 0.0072 | 79% |
| Zr–F | 2.140 | 1 | 0.0027 | 0.0029 | 0.0036 | 0.0045 | 0.0061 | 0.0078 | 80% |
| Zr–F | 2.212 | 1 | 0.0035 | 0.0038 | 0.0051 | 0.0067 | 0.0093 | 0.0121 | 71% |
| In–F | 2.024 | 1 | 0.0021 | 0.0021 | 0.0024 | 0.0028 | 0.0035 | 0.0044 | 87% |
| In–F | 2.030 | 1 | 0.0021 | 0.0022 | 0.0024 | 0.0029 | 0.0037 | 0.0047 | 88% |
| In–F | 2.031 | 1 | 0.0021 | 0.0022 | 0.0024 | 0.0028 | 0.0037 | 0.0046 | 90% |
| In–F | 2.032 | 1 | 0.0022 | 0.0023 | 0.0025 | 0.0030 | 0.0039 | 0.0049 | 89% |
| In–F | 2.035 | 1 | 0.0021 | 0.0022 | 0.0025 | 0.0029 | 0.0038 | 0.0047 | 87% |
| In–F | 2.041 | 1 | 0.0022 | 0.0023 | 0.0026 | 0.0031 | 0.0040 | 0.0050 | 85% |
| In–F | 2.048 | 1 | 0.0022 | 0.0023 | 0.0026 | 0.0031 | 0.0040 | 0.0050 | 86% |
| In–F | 2.050 | 1 | 0.0022 | 0.0023 | 0.0027 | 0.0033 | 0.0043 | 0.0055 | 84% |
| In–F | 2.051 | 1 | 0.0022 | 0.0023 | 0.0026 | 0.0031 | 0.0040 | 0.0051 | 83% |
| In–F | 2.054 | 1 | 0.0023 | 0.0024 | 0.0027 | 0.0032 | 0.0042 | 0.0053 | 83% |
| In–F | 2.054 | 1 | 0.0024 | 0.0025 | 0.0029 | 0.0036 | 0.0047 | 0.0060 | 83% |
| In–F | 2.057 | 1 | 0.0022 | 0.0024 | 0.0027 | 0.0033 | 0.0044 | 0.0056 | 81% |
| In–F | 2.058 | 1 | 0.0022 | 0.0023 | 0.0027 | 0.0033 | 0.0043 | 0.0054 | 83% |
| In–F | 2.059 | 1 | 0.0022 | 0.0023 | 0.0026 | 0.0031 | 0.0041 | 0.0052 | 85% |
| In–F | 2.059 | 1 | 0.0023 | 0.0023 | 0.0027 | 0.0032 | 0.0042 | 0.0053 | 86% |
| In–F | 2.060 | 1 | 0.0023 | 0.0024 | 0.0027 | 0.0033 | 0.0043 | 0.0055 | 85% |
| In–F | 2.060 | 1 | 0.0022 | 0.0023 | 0.0027 | 0.0033 | 0.0043 | 0.0054 | 84% |
| In–F | 2.062 | 1 | 0.0023 | 0.0024 | 0.0028 | 0.0034 | 0.0044 | 0.0056 | 86% |
| In–F | 2.067 | 1 | 0.0022 | 0.0023 | 0.0027 | 0.0032 | 0.0043 | 0.0054 | 84% |
| In–F | 2.069 | 1 | 0.0025 | 0.0026 | 0.0031 | 0.0038 | 0.0052 | 0.0066 | 86% |
| In–F | 2.069 | 1 | 0.0023 | 0.0024 | 0.0028 | 0.0034 | 0.0046 | 0.0058 | 86% |
| In–F | 2.073 | 1 | 0.0025 | 0.0027 | 0.0031 | 0.0039 | 0.0052 | 0.0066 | 84% |
| In–F | 2.075 | 1 | 0.0023 | 0.0025 | 0.0029 | 0.0035 | 0.0046 | 0.0058 | 82% |
| In–F | 2.076 | 1 | 0.0023 | 0.0025 | 0.0031 | 0.0039 | 0.0052 | 0.0067 | 80% |
| In–F | 2.085 | 1 | 0.0024 | 0.0025 | 0.0030 | 0.0037 | 0.0049 | 0.0062 | 81% |
| In–F | 2.100 | 1 | 0.0025 | 0.0026 | 0.0032 | 0.0040 | 0.0054 | 0.0070 | 85% |
| In–F | 2.119 | 1 | 0.0029 | 0.0032 | 0.0042 | 0.0055 | 0.0076 | 0.0098 | 80% |
| In–F | 2.121 | 1 | 0.0028 | 0.0031 | 0.0039 | 0.0050 | 0.0068 | 0.0088 | 81% |
| In–F | 2.123 | 1 | 0.0025 | 0.0028 | 0.0035 | 0.0044 | 0.0060 | 0.0077 | 81% |
| In–F | 2.132 | 1 | 0.0027 | 0.0031 | 0.0040 | 0.0052 | 0.0071 | 0.0092 | 83% |
| In–F | 2.143 | 1 | 0.0026 | 0.0030 | 0.0040 | 0.0052 | 0.0071 | 0.0092 | 75% |
| In–F | 2.143 | 1 | 0.0027 | 0.0031 | 0.0040 | 0.0052 | 0.0072 | 0.0093 | 71% |
| In–F | 2.149 | 1 | 0.0028 | 0.0031 | 0.0040 | 0.0052 | 0.0072 | 0.0094 | 78% |
| In–F | 2.169 | 1 | 0.0034 | 0.0038 | 0.0050 | 0.0066 | 0.0093 | 0.0121 | 72% |
| In–F | 2.169 | 1 | 0.0033 | 0.0036 | 0.0048 | 0.0063 | 0.0089 | 0.0115 | 73% |
| In–F | 2.181 | 1 | 0.0028 | 0.0034 | 0.0047 | 0.0062 | 0.0087 | 0.0113 | 70% |
| In–F | 2.224 | 1 | 0.0032 | 0.0041 | 0.0058 | 0.0079 | 0.0113 | 0.0147 | 63% |
| In–F | 2.252 | 1 | 0.0038 | 0.0048 | 0.0071 | 0.0098 | 0.0141 | 0.0185 | 61% |
| In–F | 2.332 | 1 | 0.0042 | 0.0072 | 0.0122 | 0.0175 | 0.0256 | 0.0338 | 44% |
| In–F | 2.401 | 1 | 0.0073 | 0.0139 | 0.0249 | 0.0364 | 0.0539 | 0.0716 | 10% |
| Ta–F | 1.825 | 1 | 0.0013 | 0.0014 | 0.0014 | 0.0015 | 0.0017 | 0.0020 | 93% |
| Ta–F | 1.826 | 1 | 0.0013 | 0.0014 | 0.0014 | 0.0014 | 0.0017 | 0.0020 | 96% |
| Ta–F | 1.828 | 1 | 0.0014 | 0.0014 | 0.0014 | 0.0015 | 0.0017 | 0.0020 | 95% |
| Ta–F | 1.831 | 1 | 0.0014 | 0.0014 | 0.0014 | 0.0015 | 0.0017 | 0.0020 | 94% |
| Ta–F | 1.833 | 1 | 0.0014 | 0.0014 | 0.0014 | 0.0015 | 0.0017 | 0.0020 | 96% |
| Ta–F | 1.835 | 1 | 0.0014 | 0.0014 | 0.0014 | 0.0015 | 0.0017 | 0.0021 | 94% |
| Ta–F | 1.835 | 1 | 0.0014 | 0.0014 | 0.0014 | 0.0015 | 0.0017 | 0.0020 | 94% |
| Ta–F | 1.836 | 1 | 0.0014 | 0.0014 | 0.0014 | 0.0015 | 0.0017 | 0.0021 | 95% |
| Ta–F | 1.850 | 1 | 0.0015 | 0.0015 | 0.0015 | 0.0016 | 0.0019 | 0.0022 | 94% |
| Ta–F | 1.850 | 1 | 0.0014 | 0.0014 | 0.0015 | 0.0016 | 0.0019 | 0.0022 | 95% |
| Ta–F | 1.853 | 1 | 0.0015 | 0.0015 | 0.0016 | 0.0017 | 0.0020 | 0.0024 | 93% |
| Ta–F | 1.855 | 1 | 0.0015 | 0.0015 | 0.0015 | 0.0016 | 0.0019 | 0.0023 | 95% |
| Ta–F | 1.953 | 1 | 0.0019 | 0.0019 | 0.0021 | 0.0024 | 0.0031 | 0.0038 | 94% |
| Ta–F | 1.955 | 1 | 0.0019 | 0.0020 | 0.0022 | 0.0025 | 0.0032 | 0.0040 | 92% |
| Ta–F | 1.973 | 1 | 0.0020 | 0.0020 | 0.0022 | 0.0026 | 0.0033 | 0.0041 | 89% |
| Ta–F | 1.983 | 1 | 0.0019 | 0.0020 | 0.0022 | 0.0026 | 0.0033 | 0.0042 | 88% |
| Ta–F | 1.986 | 1 | 0.0019 | 0.0020 | 0.0022 | 0.0026 | 0.0033 | 0.0042 | 88% |
| Ta–F | 1.997 | 1 | 0.0020 | 0.0020 | 0.0022 | 0.0026 | 0.0034 | 0.0042 | 91% |
| Ta–F | 2.001 | 1 | 0.0020 | 0.0021 | 0.0023 | 0.0027 | 0.0035 | 0.0044 | 89% |
| Ta–F | 2.005 | 1 | 0.0020 | 0.0021 | 0.0023 | 0.0027 | 0.0035 | 0.0043 | 91% |
| Ta–F | 2.014 | 1 | 0.0021 | 0.0021 | 0.0024 | 0.0028 | 0.0037 | 0.0046 | 86% |
| Ta–F | 2.015 | 1 | 0.0020 | 0.0021 | 0.0023 | 0.0028 | 0.0036 | 0.0045 | 92% |
| Ta–F | 2.058 | 1 | 0.0024 | 0.0026 | 0.0031 | 0.0039 | 0.0052 | 0.0067 | 87% |
| Ta–F | 2.086 | 1 | 0.0025 | 0.0027 | 0.0033 | 0.0041 | 0.0056 | 0.0072 | 86% |
| Ta–F | 2.090 | 1 | 0.0024 | 0.0025 | 0.0030 | 0.0038 | 0.0051 | 0.0065 | 88% |

Where a shell is narrow, a measurement sees its thermal σ² and the static variance of its lengths added together. By kind, and split at any gap of over 0.2 Å, these are:

| Pair | Contacts in the primitive cell | Mean length (Å) | Static variance (Å²) | Thermal σ² at 20 K (Å²) | At 300 K | Range of lengths (Å) | Range of σ² at 300 K |
| --- | --- | --- | --- | --- | --- | --- | --- |
| Zr–F | 15 | 2.079 | 0.0027 | 0.0025 | 0.0037 | 1.993 to 2.212 | 0.0028 to 0.0067 |
| In–F | 40 | 2.103 | 0.0066 | 0.0026 | 0.0053 | 2.024 to 2.401 | 0.0028 to 0.0364 |
| Ta–F | 25 | 1.927 | 0.0083 | 0.0018 | 0.0023 | 1.825 to 2.090 | 0.0014 to 0.0041 |

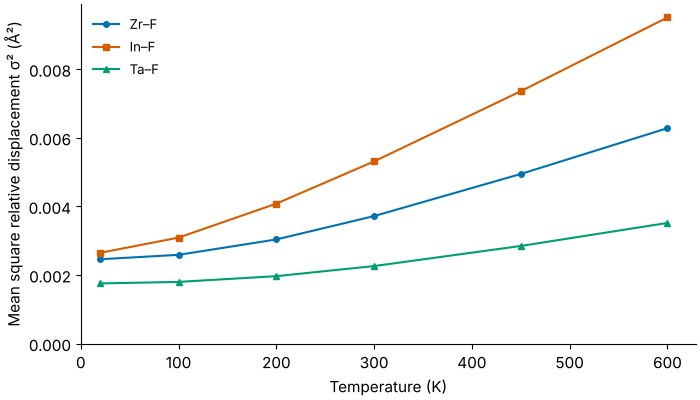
The mean σ² of each kind of near contact in S6. A stiff bond has a small value that rises slowly.

#### Pair distribution

Every pair within 13.5 Å adds a Gaussian of variance σ² at its distance. With ρᵢⱼ(r) the pairs of two elements per Å and per atom, each counted from both of its atoms, ρ the atoms per Å³ and w an element's weight, G(r) = Σ wᵢ·wⱼ·ρᵢⱼ(r)/(⟨w⟩²·r) − 4πr·ρ. Here ρ = 1/14.439. For X-rays w is taken as the atomic number, and for neutrons it is the natural element's scattering length in pymatgen's table. At 300 K, in 1/Å²:

| r (Å) | X-rays | neutrons |
| --- | --- | --- |
| 1.20 | −1.04 | −1.04 |
| 1.30 | −1.13 | −1.13 |
| 1.40 | −1.22 | −1.22 |
| 1.50 | −1.31 | −1.31 |
| 1.60 | −1.39 | −1.39 |
| 1.70 | −1.47 | −1.47 |
| 1.80 | 1.23 | 0.26 |
| 1.90 | 0.52 | −0.20 |
| 2.00 | 4.43 | 2.60 |
| 2.10 | 3.97 | 2.35 |
| 2.20 | −0.26 | −0.67 |
| 2.30 | −1.47 | −1.19 |
| 2.40 | −1.65 | −0.70 |
| 2.50 | −1.55 | 0.30 |
| 2.60 | −1.35 | 1.57 |
| 2.70 | −1.32 | 2.06 |
| 2.80 | −1.51 | 1.55 |
| 2.90 | −1.80 | 0.60 |
| 3.00 | −2.06 | −0.29 |
| 3.10 | −2.25 | −0.95 |
| 3.20 | −2.35 | −1.35 |
| 3.30 | −2.33 | −1.53 |
| 3.40 | −1.74 | −1.49 |
| 3.50 | −0.69 | −1.29 |
| 3.60 | −1.48 | −1.24 |
| 3.70 | −1.64 | −0.93 |
| 3.80 | −0.56 | −0.20 |
| 3.90 | 2.31 | 0.12 |
| 4.00 | 5.12 | 0.65 |
| 4.10 | 4.50 | 0.87 |
| 4.20 | 1.57 | 0.37 |
| 4.30 | 0.05 | 0.07 |
| 4.40 | −0.17 | 0.19 |
| 4.50 | −0.17 | 0.42 |
| 4.60 | −0.22 | 0.54 |
| 4.70 | −0.45 | 0.43 |
| 4.80 | −0.82 | 0.17 |
| 4.90 | −1.22 | −0.06 |
| 5.00 | −1.41 | −0.16 |
| 5.10 | −1.08 | −0.04 |
| 5.20 | 0.11 | 0.32 |
| 5.30 | 2.15 | 0.83 |
| 5.40 | 3.70 | 1.15 |
| 5.50 | 3.65 | 1.04 |
| 5.60 | 2.93 | 0.67 |
| 5.70 | 2.42 | 0.40 |
| 5.80 | 2.08 | 0.33 |
| 5.90 | 1.54 | 0.40 |
| 6.00 | 0.50 | 0.32 |
| 6.10 | −0.74 | −0.07 |
| 6.20 | −1.65 | −0.62 |
| 6.30 | −2.05 | −1.02 |
| 6.40 | −2.13 | −1.15 |
| 6.50 | −2.02 | −1.11 |
| 6.60 | −1.58 | −0.97 |
| 6.70 | −1.09 | −0.76 |
| 6.80 | −0.67 | −0.51 |
| 6.90 | −0.12 | −0.20 |
| 7.00 | 0.22 | 0.12 |
| 7.10 | −0.08 | 0.31 |
| 7.20 | −0.79 | 0.30 |
| 7.30 | −1.53 | 0.17 |
| 7.40 | −1.96 | 0.04 |
| 7.50 | −1.95 | 0.02 |
| 7.60 | −1.70 | 0.10 |
| 7.70 | −1.59 | 0.14 |
| 7.80 | −1.25 | 0.14 |
| 7.90 | −0.24 | 0.19 |
| 8.00 | 0.53 | 0.21 |

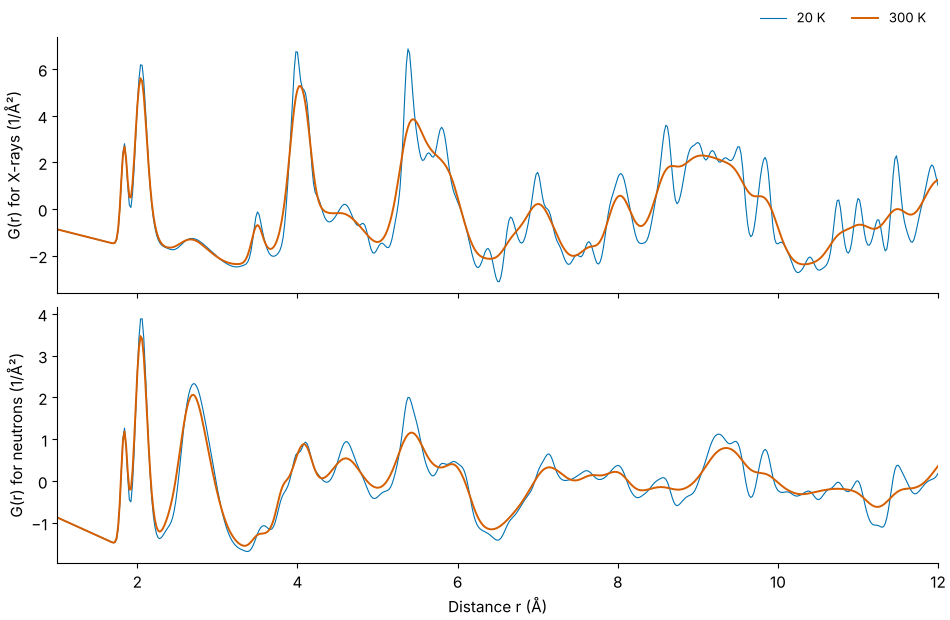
The reduced pair distribution function of S6 at 20 and 300 K, weighted for X-rays and for neutrons. The peaks' widths come from harmonic vibration alone, with no instrument's blur.

#### Kinetic energies and isotopes

An atom's kinetic energy K is half of its share of every mode's energy, and its mean force constant is its mass times its mean square angular frequency. K exceeds the classical 3kT/2 by an amount that, when hot, goes as the force constant over the mass, so among one element's sites the stiffest draws the heavy isotopes most. Modes too soft to count elsewhere are given their classical energy here. For a nominal isotope one unit heavier than the element's mean mass m, whether or not it has one, ln β = (K/kT − 3/2)/(m + 1), to first order in the mass. For the first site below at 300 K that is (48.300/25.852 − 1.5)/(19.00 + 1) = 18.42×10⁻³. Between two phases at equilibrium the difference of their 1000 ln β is the vibrational part of the fractionation, per thousand. In the heaviest elements the nucleus's size matters more.

| Element | Atoms | Nearest neighbour (Å) | K at 20 K (meV) | K at 300 K | K at 600 K | Force constant (N/m) | 1000 ln β at 300 K | At 600 K |
| --- | --- | --- | --- | --- | --- | --- | --- | --- |
| F | 1 | 2.032 | 30.886 | 48.300 | 82.620 | 156 | 18.42 | 4.90 |
| F | 1 | 2.086 | 31.129 | 48.195 | 82.524 | 153 | 18.21 | 4.80 |
| F | 1 | 2.051 | 27.662 | 47.101 | 82.007 | 137 | 16.10 | 4.30 |
| F | 1 | 2.030 | 27.736 | 47.325 | 82.147 | 142 | 16.53 | 4.44 |
| F | 1 | 2.060 | 27.712 | 46.959 | 81.916 | 134 | 15.82 | 4.22 |
| F | 1 | 1.983 | 28.769 | 47.627 | 82.288 | 146 | 17.12 | 4.58 |
| F | 1 | 1.855 | 32.218 | 50.439 | 83.952 | 200 | 22.55 | 6.19 |
| F | 1 | 1.853 | 30.777 | 49.875 | 83.663 | 191 | 21.46 | 5.91 |
| F | 1 | 1.831 | 30.876 | 50.467 | 84.078 | 205 | 22.61 | 6.31 |
| F | 1 | 1.955 | 28.213 | 47.234 | 82.066 | 139 | 16.36 | 4.36 |
| F | 1 | 2.041 | 28.436 | 47.020 | 81.924 | 134 | 15.94 | 4.22 |
| F | 1 | 2.036 | 30.634 | 48.280 | 82.636 | 157 | 18.38 | 4.91 |
| F | 1 | 1.993 | 28.394 | 47.187 | 82.018 | 137 | 16.27 | 4.31 |
| F | 1 | 2.060 | 30.603 | 47.617 | 82.203 | 143 | 17.10 | 4.49 |
| F | 1 | 1.835 | 31.170 | 50.389 | 84.010 | 203 | 22.46 | 6.24 |
| F | 1 | 1.850 | 31.976 | 50.449 | 83.969 | 200 | 22.57 | 6.20 |
| F | 1 | 2.005 | 28.799 | 47.320 | 82.101 | 140 | 16.52 | 4.40 |
| F | 1 | 2.060 | 28.012 | 46.975 | 81.916 | 134 | 15.85 | 4.22 |
| F | 1 | 2.050 | 28.873 | 47.325 | 82.097 | 140 | 16.53 | 4.39 |
| F | 1 | 2.054 | 28.572 | 47.037 | 81.923 | 134 | 15.97 | 4.22 |
| F | 1 | 1.835 | 30.697 | 50.245 | 83.936 | 200 | 22.18 | 6.17 |
| F | 1 | 1.973 | 29.065 | 47.309 | 82.085 | 139 | 16.50 | 4.38 |
| F | 1 | 2.069 | 30.843 | 48.196 | 82.535 | 153 | 18.22 | 4.82 |
| F | 1 | 2.058 | 32.001 | 48.808 | 82.869 | 163 | 19.40 | 5.14 |
| F | 1 | 1.836 | 30.484 | 50.222 | 83.923 | 200 | 22.14 | 6.16 |
| F | 1 | 2.024 | 27.834 | 47.400 | 82.185 | 143 | 16.68 | 4.48 |
| F | 1 | 2.048 | 27.676 | 47.032 | 81.961 | 136 | 15.97 | 4.26 |
| F | 1 | 2.031 | 28.587 | 47.516 | 82.232 | 144 | 16.90 | 4.52 |
| F | 1 | 2.015 | 29.221 | 47.662 | 82.291 | 146 | 17.18 | 4.58 |
| F | 1 | 1.833 | 30.571 | 50.443 | 84.070 | 205 | 22.56 | 6.30 |
| F | 1 | 1.826 | 30.731 | 50.469 | 84.094 | 206 | 22.61 | 6.32 |
| F | 1 | 1.828 | 31.045 | 50.512 | 84.108 | 206 | 22.70 | 6.34 |
| F | 1 | 2.001 | 29.066 | 47.330 | 82.093 | 140 | 16.54 | 4.39 |
| F | 1 | 1.986 | 28.467 | 47.373 | 82.144 | 142 | 16.63 | 4.44 |
| F | 1 | 2.073 | 31.871 | 48.204 | 82.516 | 152 | 18.23 | 4.80 |
| F | 1 | 2.044 | 29.693 | 47.634 | 82.234 | 144 | 17.13 | 4.52 |
| F | 1 | 2.021 | 29.116 | 47.924 | 82.473 | 152 | 17.69 | 4.76 |
| F | 1 | 1.997 | 28.980 | 47.495 | 82.202 | 143 | 16.86 | 4.49 |
| F | 1 | 1.953 | 30.464 | 48.195 | 82.577 | 155 | 18.21 | 4.86 |
| F | 1 | 1.825 | 31.575 | 50.783 | 84.264 | 211 | 23.22 | 6.49 |
| F | 1 | 2.035 | 28.896 | 47.608 | 82.283 | 146 | 17.08 | 4.57 |
| F | 1 | 2.049 | 30.419 | 48.215 | 82.601 | 156 | 18.25 | 4.88 |
| F | 1 | 2.071 | 26.961 | 46.558 | 81.685 | 127 | 15.05 | 3.99 |
| F | 1 | 1.850 | 30.004 | 49.771 | 83.635 | 190 | 21.26 | 5.88 |
| F | 1 | 2.014 | 27.348 | 46.800 | 81.822 | 131 | 15.52 | 4.13 |
| F | 1 | 2.054 | 30.275 | 47.549 | 82.169 | 142 | 16.96 | 4.46 |
| Zr | 1 | 2.044 | 24.250 | 44.957 | 80.787 | 475 | 2.59 | 0.68 |
| Zr | 1 | 1.993 | 24.737 | 45.357 | 81.017 | 510 | 2.76 | 0.73 |
| In | 1 | 2.058 | 17.645 | 42.253 | 79.353 | 331 | 1.16 | 0.30 |
| In | 1 | 2.057 | 16.438 | 41.935 | 79.189 | 301 | 1.05 | 0.27 |
| In | 1 | 2.051 | 18.091 | 42.530 | 79.506 | 360 | 1.25 | 0.33 |
| In | 1 | 2.024 | 18.019 | 42.640 | 79.571 | 373 | 1.29 | 0.34 |
| In | 1 | 2.050 | 17.620 | 42.178 | 79.312 | 323 | 1.14 | 0.29 |
| In | 1 | 2.035 | 18.232 | 42.626 | 79.559 | 370 | 1.29 | 0.33 |
| Ta | 1 | 1.850 | 18.227 | 43.740 | 80.229 | 789 | 1.05 | 0.28 |
| Ta | 1 | 1.828 | 17.308 | 43.654 | 80.213 | 789 | 1.04 | 0.28 |
| Ta | 1 | 1.826 | 17.180 | 43.737 | 80.264 | 804 | 1.05 | 0.29 |
| Ta | 1 | 1.825 | 17.514 | 43.694 | 80.234 | 794 | 1.05 | 0.28 |

### Limits

As a test, six supercells were drawn from the harmonic phonons' own distribution of displacements, with zero-point motion. This is the rms force that the harmonic constants miss in them, as a share of the whole, at the first of 100, 300 and 600 K where it passes 40%. The test's supercell is smaller than the phonons', and has harmonic constants of its own. A large share need not shift an element's mean frequency much.

| T (K) | All atoms of S6 | F | Zr | In | Ta |
| --- | --- | --- | --- | --- | --- |
| 300 | 42% | 46% | 27% | 36% | 40% |

The motion is harmonic, so the peaks are symmetric. These values have no error bar of their own. For these phonons DFT's structure of S6 was relaxed afresh in the learned potential, which changed it by 2.7% in volume and up to 0.32 Å in an atom's place. The phonons are those of the result, which can differ from the search's structure too. With the force constants interpolated between the supercell's own wave vectors, S6 has imaginary modes down to 0.35i THz, which are left out of any sum that meets them. At q = (−1/16, 1/16, 1/8) in the conventional cell's reciprocal axes, interpolation gives 0.35i THz, and a supercell that holds that wave vector gives 0.20 THz. So that mode is an artefact of the interpolation. False softness tends to overstate the atoms' thermal motion, and makes other values that hang on the lowest modes less sure. In S6 42% of the rms force at 300 K isn't harmonic, so its values at that temperature and above are rough. No separate long-range electric term is added to the phonons, so the splitting of longitudinal from transverse optical modes is missing at Γ and rough near it. Neutrons are strongly absorbed by natural In, and that absorption is left out.

## Optical properties of ZrTa2In3F23 in polymorph S6

It is one ordered structure, in space group P1.

#### Set-up

The cell has 58 atoms, and these vectors in Å, which fix the axes x, y and z and all fractional coordinates: a₁ = (5.3008, 0.0103, 0.0121); a₂ = (0.5012, 9.8683, 0.1273); a₃ = (2.0681, 2.1193, 15.6256). The ground state is that of r²SCAN+rVV10 in VASP, at 600 eV on a 3×2×1 mesh, with 476 valence electrons.

```
       N       E                     dE             d eps       ncg     rms          rms(c)
DAV:   1    -0.706313870428E+03   -0.70631E+03   -0.34512E+01  4376   0.987E+01    0.964E+01
DAV:   2    -0.705380931741E+03    0.93294E+00   -0.55998E+00  4576   0.374E+01    0.677E+01
DAV:   3    -0.705413592499E+03   -0.32661E-01   -0.28232E+00  4408   0.332E+01    0.851E+00
DAV:   4    -0.705285913583E+03    0.12768E+00   -0.84946E-01  4544   0.164E+01    0.185E+00
DAV:   5    -0.705293510700E+03   -0.75971E-02   -0.12529E-01  4672   0.264E+00    0.859E-01
DAV:   6    -0.705293561668E+03   -0.50968E-04   -0.19356E-02  4664   0.126E+00    0.672E-01
DAV:   7    -0.705293559816E+03    0.18514E-05   -0.47891E-03  4672   0.699E-01    0.350E-01
DAV:   8    -0.705293548146E+03    0.11671E-04   -0.20893E-03  4608   0.391E-01    0.119E-01
DAV:   9    -0.705293593337E+03   -0.45192E-04   -0.86391E-04  4440   0.202E-01    0.137E-01
DAV:  10    -0.705293584852E+03    0.84857E-05   -0.91201E-05  2240   0.100E-01
   1 F= -.70529358E+03 E0= -.70529358E+03  d E =-.299263E-14
```

Its density was then held while many empty bands were found on other meshes. ε₂ is the sum of the squared dipoles of all the vertical transitions at each energy, broadened by Gaussians of 0.1 eV, since tetrahedra need too much memory in so large a cell. This treats electrons and holes as independent, so it has no excitons, no local fields and no transitions that need a phonon. These are the optical run's main settings.

```
ENCUT = 600
NBANDS = 470
ISMEAR = 0
SIGMA = 0.1
METAGGA = R2SCAN
LUSE_VDW = True
BPARAM = 11.95
CPARAM = 0.0093
ICHARG = 11
LOPTICS = True
OMEGAMAX = 120
NEDOS = 12001
CSHIFT = 1e-06
```

#### Convergence

On the 3×2×1 mesh VASP's real part begins with the static tensor:

```
  frequency dependent      REAL DIELECTRIC FUNCTION (independent particle, no local field effects) density-density
     E(ev)        X           Y           Z
    0.000000    2.290165    2.297248    2.260345
```

On the 4×3×2 mesh VASP's real part begins with the static tensor:

```
  frequency dependent      REAL DIELECTRIC FUNCTION (independent particle, no local field effects) density-density
     E(ev)        X           Y           Z
    0.000000    2.289777    2.297176    2.260159
```

| Mesh | Distinct points | Bands | Complete to (eV) | Least direct gap (eV) | ε₁(0) along x | Along y | Along z | Mean |
| --- | --- | --- | --- | --- | --- | --- | --- | --- |
| 3×2×1 | 4 | 480 | 29.26 | 5.217 | 2.290 | 2.297 | 2.260 | 2.283 |
| 4×3×2 | 14 | 480 | 29.25 | 5.217 | 2.290 | 2.297 | 2.260 | 2.282 |

A run is complete up to its top band's lowest level, measured from the valence top. VASP rounds the number of bands up to suit its processors, so two meshes can have unlike numbers. The finer mesh is the one used from here on. As a check, the static limit was also summed directly from the dipoles at the mesh's points, as ε = 1 + (8π e²/V) Σ w r²/ΔE, where r² is the squared dipole as a mean over x, y and z, with e² = 14.400 eV Å, V = 815.63 Å³ and w each point's weight with its spins. That gives 2.282, against 2.282 from VASP. Up to 27 eV, where both runs are complete, this sum is 2.185 on the coarser mesh and 2.184 on the finer. The table shows how this sum and the oscillator strengths build up with the transitions' energy.

| Up to (eV) | ε₁(0) so far | Electrons' worth of strength |
| --- | --- | --- |
| 6 | 1.001 | 0.02 |
| 7 | 1.032 | 0.83 |
| 8 | 1.210 | 6.92 |
| 9 | 1.380 | 14.01 |
| 10 | 1.468 | 18.73 |
| 11 | 1.560 | 24.75 |
| 12 | 1.658 | 32.39 |
| 13 | 1.761 | 41.93 |
| 14 | 1.821 | 48.30 |
| 16 | 1.893 | 57.93 |
| 18 | 1.958 | 68.99 |
| 20 | 2.020 | 82.18 |
| 22 | 2.077 | 97.16 |
| 24 | 2.128 | 112.90 |
| 26 | 2.168 | 127.81 |
| 28 | 2.201 | 142.28 |
| 30 | 2.225 | 153.81 |
| all | 2.282 | 202.64 |

A complete set of bands would give about the cell's 476 electrons, so 273 are missing, all in transitions above 29.25 eV. One electron's strength at the energy ΔE adds (4π e² ħ²/mV)/ΔE² = 1.69 eV²/ΔE² to the static permittivity. So the permittivity here is too low, by at most 273 × 1.69/29.25² = 0.54, and by less as far as those transitions lie higher.

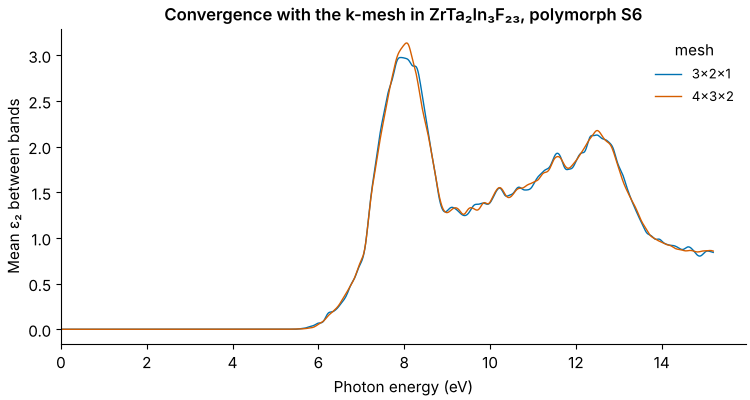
The mean ε₂ of transitions between bands on each k-mesh, as calculated, with no shift and no further smoothing.

#### The gap

The band edges were sought on the finer mesh and in a further run at the held density, at Γ and at the band edges' own points. These are VASP's levels in eV round the gap, where the edges and the least direct gap lie.

```
 k-point     2 :       0.4000    0.3333    0.0000
  band No.  band energies     occupation
    237      -1.5353      2.00000
    238      -1.1340      2.00000
    239       4.4762      0.00000
    240       4.5795      0.00000
 k-point     1 :       0.0000    0.0000    0.0000
  band No.  band energies     occupation
    237      -1.5645      2.00000
    238      -1.1406      2.00000
    239       4.0762      0.00000
    240       4.5784      0.00000
```

So r²SCAN+rVV10 has the valence top at (0.4, 0.333, 0) and the conduction bottom at Γ, and its gap is 4.0762 − (-1.1340) = 5.210 eV. The least direct gap is 5.217 eV, at Γ.

A semilocal functional tends to make gaps too narrow, so the levels were calculated again in the hybrid HSE06. A gap needs fewer k-points than a spectrum does. It was run at 500 eV on a 3×2×1 mesh, with the band edges' own points added at no weight where the mesh lacks them. r²SCAN was run first with the same settings and no rVV10, to give the starting orbitals and a gap to compare with.

```
 k-point     5 :       0.4000    0.3333    0.0000
  band No.  band energies     occupation
    237      -1.5285      2.00000
    238      -1.1275      2.00000
    239       4.4857      0.00000
    240       4.5861      0.00000
 k-point     1 :       0.0000    0.0000    0.0000
  band No.  band energies     occupation
    237      -1.5580      2.00000
    238      -1.1339      2.00000
    239       4.1201      0.00000
    240       4.5846      0.00000
```

Its gap is 4.1201 − (-1.1275) = 5.248 eV, and its least direct gap among these few points 5.254 eV. The hybrid then took these settings and cycles.

```
ENCUT = 500
NBANDS = 272
GGA = PE
LHFCALC = True
HFSCREEN = 0.20787
PRECFOCK = Fast
```

```
       N       E                     dE             d eps       ncg     rms          rms(c)
DAV:   1    -0.436569940750E+03   -0.43657E+03   -0.88793E+00  5264   0.130E+01    0.140E+02
DAV:   2    -0.436664621093E+03   -0.94680E-01   -0.85869E-01  5440   0.565E+00    0.152E+02
DAV:   3    -0.436653482934E+03    0.11138E-01   -0.14947E-01  5216   0.266E+00    0.148E+02
DAV:   4    -0.436653550386E+03   -0.67452E-04   -0.55167E-02  4768   0.133E+00    0.130E+02
DAV:   5    -0.436656295654E+03   -0.27453E-02   -0.19347E-02  4000   0.870E-01    0.109E+02
DAV:   6    -0.436659113107E+03   -0.28175E-02   -0.83613E-03  2944   0.667E-01    0.883E+01
DAV:   7    -0.436661368206E+03   -0.22551E-02   -0.48886E-03  2080   0.606E-01    0.687E+01
DAV:   8    -0.436662989395E+03   -0.16212E-02   -0.37499E-03  2080   0.612E-01    0.534E+01
DAV:   9    -0.436664007435E+03   -0.10180E-02   -0.32195E-03  2128   0.612E-01    0.420E+01
DAV:  10    -0.436664819040E+03   -0.81160E-03   -0.25044E-03  1840   0.588E-01    0.331E+01
DAV:  11    -0.436665446694E+03   -0.62765E-03   -0.21641E-03  1840   0.580E-01    0.263E+01
DAV:  12    -0.436666038937E+03   -0.59224E-03   -0.19324E-03  1888   0.548E-01    0.211E+01
DAV:  13    -0.436666347653E+03   -0.30872E-03   -0.14669E-03  1728   0.539E-01
   1 F= -.43666635E+03 E0= -.43666635E+03  d E =-.932253E-11
```

These are its levels at every point that was run.

```
 k-point     1 :       0.0000    0.0000    0.0000
  band No.  band energies     occupation
    237      -2.6420      2.00000
    238      -2.2117      2.00000
    239       4.4861      0.00000
    240       5.0235      0.00000
 k-point     2 :       0.3333    0.0000    0.0000
  band No.  band energies     occupation
    237      -2.6191      2.00000
    238      -2.2073      2.00000
    239       4.9037      0.00000
    240       5.0109      0.00000
 k-point     3 :       0.0000    0.5000    0.0000
  band No.  band energies     occupation
    237      -2.6467      2.00000
    238      -2.2131      2.00000
    239       4.9094      0.00000
    240       4.9453      0.00000
 k-point     4 :       0.3333    0.5000    0.0000
  band No.  band energies     occupation
    237      -2.6211      2.00000
    238      -2.2057      2.00000
    239       4.9255      0.00000
    240       5.0147      0.00000
 k-point     5 :       0.4000    0.3333    0.0000
  band No.  band energies     occupation
    237      -2.6151      2.00000
    238      -2.2042      2.00000
    239       4.9127      0.00000
    240       5.0187      0.00000
```

The valence top lies at (0.4, 0.333, 0) and the conduction bottom at Γ, so the gap is 4.4861 − (-2.2042) = 6.690 eV. Among these points the least direct gap is 6.698 eV, at Γ. At the same settings the hybrid thus changes the gap by +1.443 eV. Those settings, with no rVV10, a lower cutoff and fewer points, take the gap from r²SCAN+rVV10's 5.210 to 5.248 eV, which no error bar here covers. Against the gap of the spectrum's own bands, HSE06's lies 6.6903 − 5.2102 = 1.4801 eV higher. Moving all their empty levels up by that puts their least direct gap at 5.217 + 1.480 = 6.70 eV.

For an error bar both were run again on a 2×1×1 mesh. First r²SCAN, then HSE06:

```
 k-point     3 :       0.4000    0.3333    0.0000
  band No.  band energies     occupation
    237      -1.5266      2.00000
    238      -1.1268      2.00000
    239       4.4860      0.00000
    240       4.5863      0.00000
 k-point     1 :       0.0000    0.0000    0.0000
  band No.  band energies     occupation
    237      -1.5562      2.00000
    238      -1.1332      2.00000
    239       4.1208      0.00000
    240       4.5848      0.00000
```

```
 k-point     3 :       0.4000    0.3333    0.0000
  band No.  band energies     occupation
    237      -2.6143      2.00000
    238      -2.2024      2.00000
    239       4.9135      0.00000
    240       5.0191      0.00000
 k-point     1 :       0.0000    0.0000    0.0000
  band No.  band energies     occupation
    237      -2.6427      2.00000
    238      -2.2122      2.00000
    239       4.4905      0.00000
    240       5.0255      0.00000
```

Here the gaps are 4.1208 − (-1.1268) = 5.248 eV and 4.4905 − (-2.2024) = 6.693 eV, so the hybrid's change is +1.445 eV. HSE06's gaps on the two meshes differ by |6.6903 − 6.6929| = 0.0026 eV.

Heavy atoms' orbitals make up part of the band edges, so r²SCAN was also run with spinors and spin–orbit coupling, self-consistently on a 2×2×1 mesh with the band edges' own points added. These are the edges without the coupling, and then with it, where each level holds one electron.

```
 k-point     4 :       0.5000    0.5000    0.0000
  band No.  band energies     occupation
    237      -1.5251      2.00000
    238      -1.1262      2.00000
    239       4.4881      0.00000
    240       4.5852      0.00000
 k-point     1 :       0.0000    0.0000    0.0000
  band No.  band energies     occupation
    237      -1.5576      2.00000
    238      -1.1337      2.00000
    239       4.1204      0.00000
    240       4.5850      0.00000
```

```
 k-point     4 :       0.5000    0.5000    0.0000
  band No.  band energies     occupation
    473      -1.5261      1.00000
    474      -1.5261      1.00000
    475      -1.1299      1.00000
    476      -1.1299      1.00000
    477       4.3454      0.00000
    478       4.3454      0.00000
    479       4.5070      0.00000
    480       4.5070      0.00000
 k-point     1 :       0.0000    0.0000    0.0000
  band No.  band energies     occupation
    473      -1.5577      1.00000
    474      -1.5577      1.00000
    475      -1.1375      1.00000
    476      -1.1375      1.00000
    477       4.1067      0.00000
    478       4.1067      0.00000
    479       4.4353      0.00000
    480       4.4353      0.00000
```

The gap goes from 4.1204 − (-1.1262) = 5.247 eV to 4.1067 − (-1.1299) = 5.237 eV, a change of -0.010 eV. Added to HSE06's gap, that gives 6.68 eV. The spectrum below leaves the coupling out.

#### Which transitions are allowed

A transition's oscillator strength along an axis is f = ΔE |r|² / (ħ²/2m), with r the dipole between its two states, read from VASP's file WAVEDER. It is added up over degenerate levels, for one spin. ħ²/2m is 3.810 eV Å². Here and below, physical constants are CODATA's. V1 is the highest filled band and C1 the lowest empty one. Here a transition counts as allowed if f reaches 0.05 along some axis, as forbidden if it stays under 0.001, and as weak in between. These are the lowest at the points of the further run, among those from at most the 11 highest filled bands to at most the 7 lowest empty ones, with r²SCAN+rVV10's own energies.

At Γ:

| ΔE (eV) | From | To | r² along x, y, z (Å²) | f along x | f along y | f along z | Kind |
| --- | --- | --- | --- | --- | --- | --- | --- |
| 5.217 | V1 (F p 99%) | C1 (In s 61%, F p 14% and F s 11%) | 0.0021, 0.0001, 0.0003 | 0.0029 | 0.0001 | 0.0004 | weak |
| 5.641 | V2 (F p 98%) | C1 (In s 61%, F p 14% and F s 11%) | 0.0000, 0.0002, 0.0000 | 0.0000 | 0.0003 | 0.0000 | forbidden |
| 5.683 | V3 (F p 98%) | C1 (In s 61%, F p 14% and F s 11%) | 0.0005, 0.0012, 0.0001 | 0.0007 | 0.0018 | 0.0001 | weak |
| 5.719 | V1 (F p 99%) | C2 (Ta d 78% and F p 19%) | 0.0000, 0.0002, 0.0000 | 0.0000 | 0.0003 | 0.0000 | forbidden |
| 5.752 | V1 (F p 99%) | C3 (Ta d 65%, F p 19% and In s 11%) | 0.0003, 0.0000, 0.0001 | 0.0004 | 0.0001 | 0.0002 | forbidden |
| 5.770 | V4 (F p 98%) | C1 (In s 61%, F p 14% and F s 11%) | 0.0018, 0.0058, 0.0186 | 0.0027 | 0.0088 | 0.0281 | weak |
| 5.833 | V5 (F p 98%) | C1 (In s 61%, F p 14% and F s 11%) | 0.0004, 0.0006, 0.0193 | 0.0006 | 0.0009 | 0.0296 | weak |
| 5.849 | V6 (F p 98%) | C1 (In s 61%, F p 14% and F s 11%) | 0.0009, 0.0000, 0.0085 | 0.0014 | 0.0000 | 0.0130 | weak |
| 5.861 | V1 (F p 99%) | C4 (Ta d 63%, F p 18% and In s 13%) | 0.0000, 0.0000, 0.0000 | 0.0000 | 0.0001 | 0.0000 | forbidden |
| 5.880 | V7 (F p 98%) | C1 (In s 61%, F p 14% and F s 11%) | 0.0000, 0.0000, 0.0003 | 0.0000 | 0.0000 | 0.0004 | forbidden |
| 5.924 | V1 (F p 99%) | C5 (Ta d 74% and F p 20%) | 0.0000, 0.0004, 0.0000 | 0.0000 | 0.0006 | 0.0001 | forbidden |
| 5.924 | V8 (F p 98%) | C1 (In s 61%, F p 14% and F s 11%) | 0.0005, 0.0005, 0.0203 | 0.0007 | 0.0008 | 0.0316 | weak |

At (0.4, 0.333, 0):

| ΔE (eV) | From | To | r² along x, y, z (Å²) | f along x | f along y | f along z | Kind |
| --- | --- | --- | --- | --- | --- | --- | --- |
| 5.610 | V1 (F p 99%) | C1 (Ta d 68% and F p 18%) | 0.0001, 0.0004, 0.0002 | 0.0001 | 0.0006 | 0.0003 | forbidden |
| 5.713 | V1 (F p 99%) | C2 (Ta d 75% and F p 20%) | 0.0003, 0.0003, 0.0002 | 0.0005 | 0.0004 | 0.0003 | forbidden |
| 5.875 | V1 (F p 99%) | C3 (Ta d 68% and F p 19%) | 0.0000, 0.0001, 0.0000 | 0.0000 | 0.0001 | 0.0001 | forbidden |
| 5.890 | V1 (F p 99%) | C4 (Ta d 75% and F p 20%) | 0.0002, 0.0004, 0.0001 | 0.0003 | 0.0007 | 0.0001 | forbidden |
| 5.943 | V1 (F p 99%) | C5 (Ta d 67% and F p 18%) | 0.0001, 0.0000, 0.0000 | 0.0002 | 0.0000 | 0.0000 | forbidden |
| 6.012 | V2 (F p 98%) | C1 (Ta d 68% and F p 18%) | 0.0000, 0.0000, 0.0001 | 0.0001 | 0.0000 | 0.0002 | forbidden |
| 6.082 | V3 (F p 98%) | C1 (Ta d 68% and F p 18%) | 0.0000, 0.0000, 0.0001 | 0.0000 | 0.0000 | 0.0002 | forbidden |
| 6.088 | V1 (F p 99%) | C6 (Ta d 70% and F p 20%) | 0.0004, 0.0000, 0.0002 | 0.0006 | 0.0000 | 0.0003 | forbidden |
| 6.105 | V1 (F p 99%) | C7 (Ta d 71% and F p 19%) | 0.0004, 0.0001, 0.0001 | 0.0006 | 0.0001 | 0.0001 | forbidden |
| 6.115 | V2 (F p 98%) | C2 (Ta d 75% and F p 20%) | 0.0000, 0.0000, 0.0001 | 0.0000 | 0.0000 | 0.0001 | forbidden |
| 6.172 | V4 (F p 98%) | C1 (Ta d 68% and F p 18%) | 0.0002, 0.0001, 0.0008 | 0.0003 | 0.0002 | 0.0013 | weak |
| 6.185 | V3 (F p 98%) | C2 (Ta d 75% and F p 20%) | 0.0000, 0.0000, 0.0000 | 0.0000 | 0.0001 | 0.0000 | forbidden |

The lowest transition, at Γ, goes from F p 99% to In s 61%, F p 14% and F s 11%. It is weak, with f = 0.003 along x. None of the transitions listed is allowed.

#### The spectrum

These are rows of VASP's imaginary part, every 0.1 eV and then every 0.5, on the 4×3×2 mesh, from just under the gap, before any shift.

```
  frequency dependent IMAGINARY DIELECTRIC FUNCTION (independent particle, no local field effects) density-density
     E(ev)      X         Y         Z
    5.000000    0.000011    0.000000    0.000001
    5.100000    0.000319    0.000012    0.000039
    5.200000    0.001279    0.000051    0.000164
    5.300000    0.000993    0.000095    0.000515
    5.400000    0.002453    0.000511    0.003363
    5.500000    0.004346    0.000958    0.005536
    5.600000    0.004283    0.002234    0.006008
    5.700000    0.004501    0.005255    0.014545
    5.800000    0.004722    0.006925    0.030477
    5.900000    0.015150    0.013487    0.046441
    6.000000    0.033852    0.044661    0.085295
    6.100000    0.053157    0.076474    0.119247
    6.200000    0.094896    0.178787    0.125972
    6.300000    0.152200    0.247136    0.143444
    6.400000    0.203971    0.270076    0.191203
    6.500000    0.267211    0.323593    0.248485
    6.600000    0.340540    0.400372    0.331312
    6.700000    0.434771    0.437649    0.437136
    6.800000    0.513677    0.507748    0.543125
    6.900000    0.617233    0.596938    0.689984
    7.000000    0.729020    0.749038    0.792472
    7.100000    0.943280    1.018749    0.857376
    7.200000    1.351589    1.579052    1.113298
    7.300000    1.735880    1.977409    1.316740
    7.400000    2.135669    2.362664    1.423687
    7.500000    2.233165    2.827966    1.634274
    7.600000    2.523943    3.006660    1.928097
    7.700000    2.911855    3.055640    2.204097
    7.800000    3.247550    2.987016    2.544856
    7.900000    3.400092    2.976573    2.748417
    8.000000    3.441282    3.121559    2.809784
    8.100000    3.410509    3.139737    2.794543
    8.200000    3.122671    2.804899    2.886118
    8.300000    2.747482    2.600719    2.904575
    8.400000    2.433959    2.309963    2.677388
    8.500000    2.310783    2.039912    2.403712
    8.600000    2.125278    1.804749    2.135823
    8.700000    1.811387    1.636808    1.831738
    8.800000    1.442353    1.505957    1.544031
    8.900000    1.243124    1.373127    1.347183
    9.000000    1.263397    1.280694    1.292700
    9.100000    1.303594    1.262591    1.349795
    9.200000    1.253890    1.286479    1.449761
    9.300000    1.213420    1.265008    1.417262
    9.400000    1.205465    1.210047    1.374470
    9.500000    1.252948    1.210109    1.486455
    9.600000    1.270924    1.247774    1.450402
    9.700000    1.217747    1.328471    1.372164
    9.800000    1.176969    1.457318    1.433991
    9.900000    1.188281    1.459733    1.512136
   10.000000    1.236508    1.405314    1.533277
   10.100000    1.351713    1.562822    1.532251
   10.200000    1.452372    1.711333    1.490398
   10.300000    1.439568    1.656327    1.468863
   10.400000    1.373598    1.464135    1.501222
   10.500000    1.359726    1.353291    1.649665
   10.600000    1.411534    1.440380    1.717020
   10.700000    1.452733    1.493590    1.689839
   10.800000    1.529557    1.513463    1.627861
   10.900000    1.614618    1.584643    1.564466
   11.000000    1.598480    1.598091    1.614404
   11.100000    1.588561    1.647621    1.645445
   11.200000    1.602651    1.795701    1.655099
   11.300000    1.631761    1.831102    1.709929
   11.400000    1.720594    1.739552    1.847808
   11.500000    1.851806    1.791443    1.962423
   11.600000    1.910793    1.815558    1.941284
   11.700000    1.854096    1.780743    1.861804
   11.800000    1.761365    1.746688    1.795512
   11.900000    1.747602    1.787264    1.811521
   12.000000    1.871943    1.831046    1.827329
   12.100000    2.025469    1.866112    1.849338
   12.200000    2.125208    1.924206    1.906911
   12.300000    2.176994    2.044737    1.994091
   12.400000    2.202528    2.153378    2.035993
   12.500000    2.290734    2.220299    2.010186
   12.600000    2.254613    2.233904    1.891948
   12.700000    2.149487    2.147781    1.893059
   12.800000    2.091396    2.029841    1.944534
   12.900000    1.976182    1.864670    1.887403
   13.000000    1.809759    1.765034    1.713514
   13.100000    1.649755    1.620234    1.578192
   13.200000    1.538139    1.496263    1.491631
   13.300000    1.440172    1.381121    1.430182
   13.400000    1.331828    1.296430    1.335703
   13.500000    1.241883    1.206784    1.188547
   13.600000    1.158671    1.134478    1.089258
   13.700000    1.067179    1.059157    1.034577
   13.800000    1.020784    1.019923    0.973793
   13.900000    1.005330    0.981494    0.933392
   14.000000    0.988156    0.960284    0.908608
   14.100000    0.971633    0.934621    0.881410
   14.200000    0.979285    0.903211    0.866107
   14.300000    0.958135    0.856747    0.850878
   14.400000    0.952009    0.843235    0.833064
   14.500000    0.952064    0.833886    0.808070
   14.600000    0.946452    0.823791    0.810993
   14.700000    0.920883    0.830695    0.833717
   14.800000    0.871334    0.824457    0.847916
   14.900000    0.878937    0.816683    0.860294
   15.000000    0.886041    0.830726    0.859279
   15.100000    0.895945    0.839341    0.849255
   15.200000    0.890256    0.834578    0.845549
   15.500000    0.800493    0.801002    0.806613
   16.000000    0.826502    0.836289    0.807030
   16.500000    0.856710    0.842449    0.838268
   17.000000    0.878307    0.855359    0.832187
   17.500000    0.877538    0.950113    0.841554
   18.000000    0.890681    0.937096    0.885479
   18.500000    0.900755    0.949127    0.936936
   19.000000    0.900374    0.915688    0.892102
   19.500000    0.902618    0.898573    0.961393
   20.000000    0.916296    0.927030    0.952289
   20.500000    0.910297    0.922246    0.960511
   21.000000    0.938611    0.947987    0.988435
   21.500000    0.943665    0.932880    0.929936
   22.000000    0.939054    0.936200    0.916037
   22.500000    0.903684    0.905233    0.916093
   23.000000    0.886696    0.921067    0.892260
   23.500000    0.886364    0.959643    0.912807
```

Every transition under 30 eV was moved up by the 1.480 eV that brings the gap to HSE06's, with its dipole kept, and ε₁ was found again. That takes the mean static permittivity from 2.28 to 2.14, with principal values from 2.11 to 2.16.

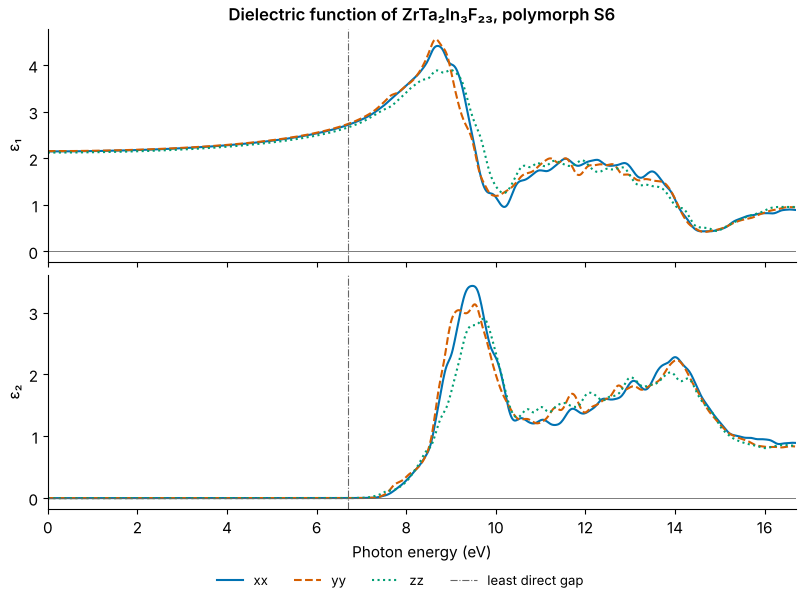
The real (top) and imaginary (bottom) diagonal parts of the dielectric tensor from independent transitions in r²SCAN+rVV10, moved up by 1.48 eV to HSE06's gap, smoothed by 0.05 eV.

The table gives the tensor that results, in the axes above, each value as a mean over 0.02 eV. The complex index is n + ik = √ε, the absorption coefficient is α = 4πk/λ, and the reflectance face on is |(√ε − 1)/(√ε + 1)|². In the table n, k and α are those of the mean of the tensor's diagonal, and R is the mean over its three principal polarisations.

| Energy (eV) | ε₁ xx | ε₁ yy | ε₁ zz | ε₁ xy | ε₁ xz | ε₁ yz | ε₂ xx | ε₂ yy | ε₂ zz | ε₂ xy | ε₂ xz | ε₂ yz | n | k | α (1/µm) | R (%) |
| --- | --- | --- | --- | --- | --- | --- | --- | --- | --- | --- | --- | --- | --- | --- | --- | --- |
| 0.0 | 2.15 | 2.16 | 2.12 | -0.01 | -0.02 | -0.01 | 0.00 | 0.00 | 0.00 | 0.00 | 0.00 | 0.00 | 1.464 | 0.000 | 0.00 | 3.5 |
| 0.5 | 2.15 | 2.16 | 2.13 | -0.01 | -0.02 | -0.01 | 0.00 | 0.00 | 0.00 | 0.00 | 0.00 | 0.00 | 1.464 | 0.000 | 0.00 | 3.6 |
| 1.0 | 2.16 | 2.16 | 2.13 | -0.01 | -0.02 | -0.01 | 0.00 | 0.00 | 0.00 | 0.00 | 0.00 | 0.00 | 1.466 | 0.000 | 0.00 | 3.6 |
| 1.5 | 2.17 | 2.17 | 2.14 | -0.01 | -0.02 | -0.01 | 0.00 | 0.00 | 0.00 | 0.00 | 0.00 | 0.00 | 1.469 | 0.000 | 0.00 | 3.6 |
| 2.0 | 2.18 | 2.18 | 2.15 | -0.01 | -0.02 | -0.01 | 0.00 | 0.00 | 0.00 | 0.00 | 0.00 | 0.00 | 1.474 | 0.000 | 0.00 | 3.7 |
| 2.5 | 2.20 | 2.20 | 2.17 | -0.01 | -0.03 | -0.01 | 0.00 | 0.00 | 0.00 | 0.00 | 0.00 | 0.00 | 1.479 | 0.000 | 0.00 | 3.7 |
| 3.0 | 2.22 | 2.23 | 2.19 | -0.01 | -0.03 | -0.01 | 0.00 | 0.00 | 0.00 | 0.00 | 0.00 | 0.00 | 1.487 | 0.000 | 0.00 | 3.8 |
| 3.5 | 2.25 | 2.25 | 2.22 | -0.01 | -0.03 | -0.01 | 0.00 | 0.00 | 0.00 | 0.00 | 0.00 | 0.00 | 1.496 | 0.000 | 0.00 | 4.0 |
| 4.0 | 2.28 | 2.29 | 2.25 | -0.01 | -0.03 | -0.01 | 0.00 | 0.00 | 0.00 | 0.00 | 0.00 | 0.00 | 1.508 | 0.000 | 0.00 | 4.1 |
| 4.5 | 2.32 | 2.33 | 2.29 | -0.01 | -0.03 | -0.01 | 0.00 | 0.00 | 0.00 | 0.00 | 0.00 | 0.00 | 1.522 | 0.000 | 0.00 | 4.3 |
| 5.0 | 2.38 | 2.39 | 2.34 | -0.01 | -0.03 | -0.01 | 0.00 | 0.00 | 0.00 | 0.00 | 0.00 | 0.00 | 1.539 | 0.000 | 0.00 | 4.5 |
| 5.5 | 2.45 | 2.46 | 2.41 | -0.01 | -0.04 | -0.02 | 0.00 | 0.00 | 0.00 | 0.00 | 0.00 | 0.00 | 1.561 | 0.000 | 0.00 | 4.8 |
| 5.7 | 2.48 | 2.49 | 2.44 | -0.01 | -0.04 | -0.02 | 0.00 | 0.00 | 0.00 | 0.00 | 0.00 | 0.00 | 1.571 | 0.000 | 0.00 | 4.9 |
| 5.8 | 2.50 | 2.51 | 2.45 | -0.01 | -0.04 | -0.02 | 0.00 | 0.00 | 0.00 | 0.00 | 0.00 | 0.00 | 1.577 | 0.000 | 0.00 | 5.0 |
| 5.9 | 2.52 | 2.53 | 2.47 | -0.01 | -0.04 | -0.02 | 0.00 | 0.00 | 0.00 | 0.00 | 0.00 | 0.00 | 1.583 | 0.000 | 0.00 | 5.1 |
| 6.0 | 2.54 | 2.55 | 2.49 | -0.01 | -0.04 | -0.02 | 0.00 | 0.00 | 0.00 | 0.00 | 0.00 | 0.00 | 1.589 | 0.000 | 0.00 | 5.2 |
| 6.1 | 2.56 | 2.57 | 2.51 | -0.01 | -0.04 | -0.02 | 0.00 | 0.00 | 0.00 | 0.00 | 0.00 | 0.00 | 1.596 | 0.000 | 0.00 | 5.3 |
| 6.2 | 2.58 | 2.59 | 2.53 | -0.01 | -0.05 | -0.02 | 0.00 | 0.00 | 0.00 | 0.00 | 0.00 | 0.00 | 1.603 | 0.000 | 0.00 | 5.4 |
| 6.3 | 2.60 | 2.62 | 2.55 | -0.01 | -0.05 | -0.02 | 0.00 | 0.00 | 0.00 | 0.00 | 0.00 | 0.00 | 1.610 | 0.000 | 0.00 | 5.5 |
| 6.4 | 2.63 | 2.65 | 2.58 | -0.01 | -0.05 | -0.02 | 0.00 | 0.00 | 0.00 | 0.00 | 0.00 | 0.00 | 1.618 | 0.000 | 0.00 | 5.6 |
| 6.5 | 2.66 | 2.67 | 2.60 | -0.01 | -0.05 | -0.02 | 0.00 | 0.00 | 0.00 | 0.00 | 0.00 | 0.00 | 1.626 | 0.000 | 0.00 | 5.7 |
| 6.6 | 2.69 | 2.70 | 2.63 | -0.01 | -0.05 | -0.02 | 0.00 | 0.00 | 0.00 | 0.00 | 0.00 | 0.00 | 1.635 | 0.000 | 0.00 | 5.8 |
| 6.7 | 2.72 | 2.74 | 2.66 | -0.01 | -0.06 | -0.03 | 0.00 | 0.00 | 0.00 | 0.00 | 0.00 | 0.00 | 1.645 | 0.000 | 0.01 | 5.9 |
| 6.8 | 2.75 | 2.77 | 2.70 | -0.01 | -0.06 | -0.03 | 0.00 | 0.00 | 0.00 | 0.00 | 0.00 | 0.00 | 1.656 | 0.000 | 0.01 | 6.1 |
| 6.9 | 2.79 | 2.81 | 2.73 | -0.01 | -0.06 | -0.03 | 0.00 | 0.00 | 0.00 | 0.00 | 0.00 | 0.00 | 1.667 | 0.001 | 0.06 | 6.3 |
| 7.0 | 2.83 | 2.86 | 2.77 | -0.01 | -0.07 | -0.03 | 0.00 | 0.00 | 0.01 | 0.00 | 0.00 | 0.00 | 1.680 | 0.001 | 0.08 | 6.4 |
| 7.1 | 2.88 | 2.91 | 2.82 | -0.01 | -0.07 | -0.03 | 0.00 | 0.00 | 0.01 | 0.00 | 0.00 | 0.00 | 1.694 | 0.001 | 0.09 | 6.6 |
| 7.2 | 2.93 | 2.97 | 2.88 | -0.01 | -0.08 | -0.04 | 0.00 | 0.01 | 0.02 | 0.00 | -0.01 | 0.00 | 1.710 | 0.003 | 0.19 | 6.9 |
| 7.3 | 2.99 | 3.03 | 2.93 | -0.02 | -0.08 | -0.04 | 0.01 | 0.01 | 0.03 | 0.00 | -0.01 | -0.01 | 1.727 | 0.004 | 0.33 | 7.1 |
| 7.4 | 3.06 | 3.12 | 2.99 | -0.02 | -0.09 | -0.04 | 0.02 | 0.02 | 0.05 | 0.00 | -0.01 | 0.00 | 1.749 | 0.009 | 0.64 | 7.4 |
| 7.5 | 3.13 | 3.20 | 3.05 | -0.02 | -0.09 | -0.05 | 0.04 | 0.05 | 0.10 | -0.01 | -0.04 | 0.00 | 1.769 | 0.017 | 1.32 | 7.7 |
| 7.6 | 3.22 | 3.31 | 3.08 | -0.02 | -0.07 | -0.06 | 0.06 | 0.09 | 0.12 | -0.01 | -0.03 | -0.01 | 1.790 | 0.025 | 1.95 | 8.0 |
| 7.7 | 3.31 | 3.38 | 3.15 | -0.02 | -0.07 | -0.05 | 0.10 | 0.20 | 0.13 | -0.01 | -0.01 | -0.02 | 1.811 | 0.040 | 3.10 | 8.3 |
| 7.8 | 3.39 | 3.40 | 3.23 | -0.03 | -0.08 | -0.06 | 0.16 | 0.25 | 0.15 | -0.02 | 0.00 | -0.01 | 1.829 | 0.051 | 4.03 | 8.6 |
| 7.9 | 3.47 | 3.47 | 3.32 | -0.01 | -0.11 | -0.07 | 0.21 | 0.28 | 0.20 | -0.05 | 0.01 | -0.02 | 1.851 | 0.062 | 5.00 | 9.0 |
| 8.0 | 3.56 | 3.57 | 3.41 | 0.02 | -0.14 | -0.08 | 0.28 | 0.34 | 0.26 | -0.04 | -0.01 | -0.05 | 1.876 | 0.079 | 6.38 | 9.3 |
| 8.1 | 3.65 | 3.63 | 3.51 | 0.02 | -0.14 | -0.04 | 0.36 | 0.41 | 0.35 | -0.01 | -0.04 | -0.07 | 1.899 | 0.098 | 8.08 | 9.7 |
| 8.2 | 3.74 | 3.73 | 3.58 | 0.01 | -0.15 | -0.02 | 0.45 | 0.45 | 0.46 | -0.02 | -0.04 | -0.02 | 1.923 | 0.118 | 9.80 | 10.1 |
| 8.3 | 3.84 | 3.86 | 3.66 | 0.03 | -0.18 | -0.09 | 0.53 | 0.52 | 0.57 | -0.01 | -0.04 | -0.03 | 1.951 | 0.138 | 11.62 | 10.6 |
| 8.4 | 3.97 | 4.04 | 3.70 | 0.02 | -0.21 | -0.07 | 0.64 | 0.62 | 0.72 | 0.02 | -0.09 | -0.09 | 1.982 | 0.167 | 14.24 | 11.1 |
| 8.5 | 4.12 | 4.25 | 3.70 | -0.01 | -0.23 | -0.02 | 0.75 | 0.79 | 0.80 | 0.01 | -0.11 | -0.07 | 2.015 | 0.193 | 16.61 | 11.7 |
| 8.6 | 4.37 | 4.53 | 3.85 | 0.00 | -0.28 | -0.05 | 1.02 | 1.11 | 0.90 | -0.01 | -0.22 | -0.02 | 2.076 | 0.243 | 21.16 | 12.7 |
| 8.7 | 4.42 | 4.56 | 3.90 | 0.01 | -0.21 | -0.12 | 1.43 | 1.68 | 1.16 | 0.01 | -0.33 | -0.02 | 2.100 | 0.339 | 29.91 | 13.6 |
| 8.8 | 4.38 | 4.39 | 3.83 | -0.03 | -0.10 | -0.18 | 1.82 | 2.03 | 1.34 | 0.01 | -0.41 | -0.08 | 2.091 | 0.414 | 36.97 | 14.0 |
| 8.9 | 4.14 | 4.29 | 3.85 | 0.01 | 0.04 | -0.21 | 2.17 | 2.46 | 1.45 | -0.10 | -0.39 | -0.21 | 2.081 | 0.487 | 43.94 | 14.5 |
| 9.0 | 4.01 | 3.87 | 3.92 | 0.18 | 0.10 | -0.13 | 2.27 | 2.89 | 1.70 | -0.02 | -0.33 | -0.36 | 2.060 | 0.555 | 50.64 | 14.9 |
| 9.1 | 3.97 | 3.42 | 3.84 | 0.13 | 0.13 | 0.05 | 2.61 | 3.02 | 1.98 | 0.16 | -0.29 | -0.40 | 2.034 | 0.624 | 57.51 | 15.4 |
| 9.2 | 3.73 | 3.04 | 3.76 | 0.02 | 0.16 | 0.15 | 2.98 | 3.05 | 2.27 | 0.20 | -0.30 | -0.36 | 1.996 | 0.692 | 64.53 | 15.8 |
| 9.3 | 3.33 | 2.77 | 3.52 | -0.12 | 0.29 | 0.27 | 3.30 | 2.98 | 2.60 | 0.24 | -0.32 | -0.35 | 1.946 | 0.761 | 71.75 | 16.2 |
| 9.4 | 2.83 | 2.60 | 3.15 | -0.29 | 0.47 | 0.42 | 3.43 | 3.00 | 2.77 | 0.10 | -0.15 | -0.24 | 1.878 | 0.816 | 77.79 | 16.4 |
| 9.5 | 2.39 | 2.32 | 2.82 | -0.25 | 0.43 | 0.48 | 3.44 | 3.15 | 2.80 | -0.14 | 0.18 | -0.05 | 1.806 | 0.866 | 83.34 | 16.5 |
| 9.6 | 1.89 | 1.80 | 2.61 | -0.02 | 0.14 | 0.44 | 3.38 | 3.09 | 2.80 | -0.22 | 0.32 | 0.10 | 1.708 | 0.905 | 88.03 | 16.4 |
| 9.7 | 1.46 | 1.53 | 2.34 | 0.10 | -0.06 | 0.37 | 3.05 | 2.76 | 2.92 | -0.06 | 0.20 | 0.27 | 1.609 | 0.903 | 88.81 | 15.8 |
| 9.8 | 1.26 | 1.34 | 1.90 | 0.04 | -0.13 | 0.18 | 2.67 | 2.55 | 2.87 | 0.06 | 0.11 | 0.33 | 1.514 | 0.890 | 88.39 | 14.9 |
| 9.9 | 1.26 | 1.20 | 1.58 | -0.06 | -0.19 | 0.05 | 2.39 | 2.24 | 2.62 | 0.06 | -0.03 | 0.29 | 1.435 | 0.843 | 84.62 | 13.6 |
| 10.0 | 1.18 | 1.19 | 1.39 | -0.09 | -0.08 | -0.01 | 2.29 | 1.99 | 2.35 | 0.00 | -0.19 | 0.22 | 1.378 | 0.802 | 81.27 | 12.5 |
| 10.1 | 1.01 | 1.21 | 1.28 | -0.06 | 0.06 | -0.03 | 2.07 | 1.77 | 2.08 | -0.05 | -0.14 | 0.18 | 1.315 | 0.750 | 76.80 | 11.2 |
| 10.2 | 0.93 | 1.28 | 1.24 | -0.01 | 0.08 | -0.09 | 1.74 | 1.61 | 1.77 | -0.02 | -0.06 | 0.14 | 1.267 | 0.674 | 69.68 | 9.5 |
| 10.3 | 1.06 | 1.33 | 1.34 | -0.04 | 0.03 | -0.05 | 1.38 | 1.47 | 1.49 | 0.02 | -0.01 | 0.03 | 1.256 | 0.577 | 60.28 | 7.4 |
| 10.4 | 1.33 | 1.42 | 1.53 | -0.07 | -0.02 | 0.04 | 1.24 | 1.35 | 1.33 | 0.00 | 0.00 | 0.06 | 1.296 | 0.503 | 53.07 | 6.2 |
| 10.5 | 1.50 | 1.54 | 1.73 | -0.06 | -0.09 | 0.05 | 1.28 | 1.27 | 1.29 | -0.03 | -0.03 | 0.13 | 1.347 | 0.475 | 50.56 | 6.1 |
| 10.6 | 1.52 | 1.65 | 1.85 | -0.03 | -0.10 | -0.01 | 1.30 | 1.27 | 1.38 | -0.04 | -0.14 | 0.19 | 1.379 | 0.477 | 51.25 | 6.3 |
| 10.7 | 1.56 | 1.68 | 1.83 | -0.04 | -0.02 | -0.10 | 1.24 | 1.29 | 1.46 | -0.01 | -0.20 | 0.20 | 1.385 | 0.479 | 51.98 | 6.4 |
| 10.8 | 1.63 | 1.70 | 1.80 | -0.06 | 0.05 | -0.18 | 1.21 | 1.25 | 1.39 | -0.03 | -0.18 | 0.14 | 1.387 | 0.462 | 50.56 | 6.3 |
| 10.9 | 1.72 | 1.78 | 1.92 | -0.05 | 0.06 | -0.19 | 1.21 | 1.20 | 1.40 | -0.05 | -0.16 | 0.05 | 1.417 | 0.448 | 49.49 | 6.3 |
| 11.0 | 1.75 | 1.88 | 1.87 | -0.04 | 0.08 | -0.16 | 1.27 | 1.22 | 1.49 | -0.03 | -0.16 | 0.01 | 1.431 | 0.464 | 51.68 | 6.6 |
| 11.1 | 1.72 | 1.95 | 1.82 | -0.06 | 0.10 | -0.17 | 1.27 | 1.26 | 1.44 | -0.03 | -0.14 | -0.03 | 1.429 | 0.462 | 52.00 | 6.6 |
| 11.2 | 1.74 | 2.01 | 1.89 | -0.07 | 0.09 | -0.12 | 1.20 | 1.35 | 1.37 | -0.06 | -0.15 | -0.10 | 1.444 | 0.453 | 51.41 | 6.5 |
| 11.3 | 1.82 | 1.97 | 1.96 | -0.05 | 0.15 | -0.05 | 1.18 | 1.48 | 1.46 | -0.06 | -0.18 | -0.11 | 1.461 | 0.469 | 53.72 | 6.9 |
| 11.4 | 1.90 | 1.88 | 1.92 | -0.06 | 0.21 | 0.01 | 1.19 | 1.43 | 1.51 | -0.09 | -0.14 | -0.06 | 1.457 | 0.473 | 54.64 | 7.0 |
| 11.5 | 1.99 | 1.99 | 1.89 | -0.02 | 0.24 | -0.01 | 1.26 | 1.43 | 1.54 | -0.11 | -0.10 | 0.00 | 1.477 | 0.477 | 55.59 | 7.3 |
| 11.6 | 2.00 | 2.01 | 1.83 | 0.02 | 0.27 | -0.02 | 1.38 | 1.60 | 1.52 | -0.08 | -0.03 | 0.00 | 1.483 | 0.506 | 59.54 | 7.7 |
| 11.7 | 1.91 | 1.83 | 1.85 | -0.02 | 0.24 | -0.02 | 1.46 | 1.71 | 1.48 | -0.04 | 0.05 | 0.04 | 1.464 | 0.530 | 62.84 | 7.9 |
| 11.8 | 1.83 | 1.65 | 1.88 | -0.05 | 0.19 | -0.09 | 1.42 | 1.62 | 1.46 | -0.08 | 0.08 | 0.05 | 1.436 | 0.523 | 62.59 | 7.5 |
| 11.9 | 1.85 | 1.64 | 1.98 | -0.01 | 0.14 | -0.12 | 1.37 | 1.43 | 1.53 | -0.11 | 0.10 | -0.03 | 1.440 | 0.501 | 60.48 | 7.2 |
| 12.0 | 1.91 | 1.79 | 1.93 | 0.00 | 0.08 | -0.07 | 1.37 | 1.36 | 1.67 | -0.08 | 0.05 | -0.06 | 1.459 | 0.503 | 61.22 | 7.4 |
| 12.1 | 1.94 | 1.86 | 1.81 | -0.02 | 0.15 | -0.05 | 1.42 | 1.45 | 1.71 | -0.10 | -0.01 | -0.03 | 1.465 | 0.522 | 63.98 | 7.7 |
| 12.2 | 1.96 | 1.85 | 1.73 | 0.00 | 0.21 | -0.06 | 1.46 | 1.50 | 1.68 | -0.12 | 0.07 | -0.01 | 1.458 | 0.530 | 65.51 | 7.8 |
| 12.3 | 1.97 | 1.87 | 1.70 | 0.03 | 0.17 | -0.11 | 1.56 | 1.52 | 1.61 | -0.12 | 0.13 | 0.01 | 1.461 | 0.535 | 66.70 | 7.9 |
| 12.4 | 1.88 | 1.87 | 1.75 | 0.04 | 0.16 | -0.17 | 1.62 | 1.59 | 1.56 | -0.13 | 0.16 | -0.06 | 1.460 | 0.545 | 68.49 | 8.0 |
| 12.5 | 1.84 | 1.85 | 1.78 | 0.09 | 0.10 | -0.14 | 1.60 | 1.61 | 1.63 | -0.12 | 0.22 | -0.17 | 1.460 | 0.552 | 69.99 | 8.1 |
| 12.6 | 1.84 | 1.89 | 1.75 | 0.10 | 0.02 | -0.04 | 1.59 | 1.68 | 1.65 | -0.08 | 0.19 | -0.17 | 1.463 | 0.560 | 71.46 | 8.3 |
| 12.7 | 1.85 | 1.82 | 1.78 | 0.08 | 0.04 | -0.04 | 1.61 | 1.83 | 1.66 | -0.08 | 0.17 | -0.16 | 1.466 | 0.579 | 74.59 | 8.6 |
| 12.8 | 1.89 | 1.65 | 1.81 | 0.11 | -0.01 | 0.01 | 1.64 | 1.80 | 1.73 | -0.09 | 0.24 | -0.18 | 1.460 | 0.590 | 76.57 | 8.8 |
| 12.9 | 1.91 | 1.66 | 1.78 | 0.13 | -0.12 | 0.03 | 1.75 | 1.74 | 1.88 | -0.04 | 0.21 | -0.14 | 1.468 | 0.609 | 79.68 | 9.2 |
| 13.0 | 1.82 | 1.64 | 1.62 | 0.11 | -0.16 | 0.02 | 1.87 | 1.80 | 1.97 | -0.03 | 0.12 | -0.16 | 1.453 | 0.646 | 85.16 | 9.8 |
| 13.1 | 1.67 | 1.57 | 1.48 | 0.12 | -0.13 | 0.09 | 1.91 | 1.82 | 1.93 | -0.01 | 0.04 | -0.20 | 1.419 | 0.664 | 88.17 | 9.9 |
| 13.2 | 1.58 | 1.51 | 1.41 | 0.11 | -0.09 | 0.20 | 1.83 | 1.76 | 1.84 | -0.01 | 0.03 | -0.13 | 1.387 | 0.652 | 87.29 | 9.5 |
| 13.3 | 1.59 | 1.56 | 1.43 | 0.13 | -0.09 | 0.19 | 1.75 | 1.75 | 1.79 | 0.01 | 0.04 | -0.02 | 1.389 | 0.635 | 85.55 | 9.2 |
| 13.4 | 1.69 | 1.55 | 1.43 | 0.10 | -0.10 | 0.14 | 1.77 | 1.80 | 1.83 | 0.06 | 0.04 | 0.03 | 1.403 | 0.641 | 87.03 | 9.3 |
| 13.5 | 1.73 | 1.53 | 1.40 | 0.07 | -0.12 | 0.10 | 1.90 | 1.84 | 1.83 | 0.05 | 0.02 | 0.07 | 1.409 | 0.659 | 90.16 | 9.7 |
| 13.6 | 1.66 | 1.51 | 1.40 | 0.07 | -0.12 | 0.02 | 2.06 | 1.87 | 1.86 | 0.04 | -0.02 | 0.07 | 1.410 | 0.684 | 94.28 | 10.2 |
| 13.7 | 1.52 | 1.50 | 1.37 | 0.06 | -0.11 | -0.02 | 2.14 | 1.94 | 1.92 | 0.05 | -0.04 | 0.01 | 1.405 | 0.713 | 98.97 | 10.7 |
| 13.8 | 1.40 | 1.45 | 1.28 | 0.04 | -0.10 | 0.02 | 2.17 | 2.07 | 2.01 | 0.05 | -0.07 | -0.05 | 1.391 | 0.748 | 104.65 | 11.4 |
| 13.9 | 1.31 | 1.32 | 1.14 | 0.04 | -0.07 | 0.10 | 2.22 | 2.17 | 2.04 | 0.04 | -0.09 | -0.02 | 1.368 | 0.784 | 110.45 | 12.1 |
| 14.0 | 1.12 | 1.14 | 0.97 | 0.05 | -0.03 | 0.07 | 2.30 | 2.23 | 1.99 | 0.02 | -0.08 | 0.06 | 1.323 | 0.821 | 116.52 | 12.8 |
| 14.1 | 0.91 | 0.92 | 0.93 | 0.06 | -0.03 | 0.00 | 2.23 | 2.23 | 1.88 | 0.05 | -0.05 | 0.07 | 1.270 | 0.832 | 118.84 | 13.1 |
| 14.2 | 0.79 | 0.73 | 0.93 | 0.04 | -0.06 | -0.03 | 2.13 | 2.13 | 1.91 | 0.07 | -0.04 | 0.02 | 1.230 | 0.836 | 120.27 | 13.3 |
| 14.3 | 0.66 | 0.59 | 0.78 | 0.03 | -0.07 | -0.03 | 2.08 | 2.00 | 1.95 | 0.08 | -0.07 | 0.00 | 1.182 | 0.849 | 123.05 | 13.8 |
| 14.4 | 0.51 | 0.53 | 0.59 | 0.00 | -0.07 | -0.03 | 1.94 | 1.84 | 1.85 | 0.08 | -0.12 | -0.04 | 1.118 | 0.840 | 122.64 | 13.9 |
| 14.5 | 0.44 | 0.46 | 0.52 | -0.02 | -0.02 | 0.01 | 1.78 | 1.74 | 1.68 | 0.05 | -0.14 | -0.05 | 1.065 | 0.812 | 119.40 | 13.5 |
| 14.6 | 0.43 | 0.42 | 0.51 | -0.01 | 0.01 | 0.02 | 1.62 | 1.59 | 1.56 | 0.05 | -0.15 | -0.02 | 1.028 | 0.775 | 114.68 | 12.7 |
| 14.7 | 0.44 | 0.42 | 0.51 | -0.04 | 0.05 | 0.01 | 1.52 | 1.47 | 1.48 | 0.07 | -0.14 | -0.03 | 1.003 | 0.743 | 110.65 | 12.1 |
| 14.8 | 0.43 | 0.44 | 0.49 | -0.08 | 0.07 | 0.02 | 1.41 | 1.36 | 1.41 | 0.02 | -0.14 | -0.03 | 0.980 | 0.712 | 106.84 | 11.5 |
| 14.9 | 0.45 | 0.46 | 0.43 | -0.05 | 0.12 | 0.02 | 1.31 | 1.28 | 1.31 | -0.04 | -0.12 | -0.03 | 0.955 | 0.682 | 102.96 | 10.9 |
| 15.0 | 0.47 | 0.48 | 0.45 | -0.01 | 0.14 | 0.03 | 1.23 | 1.19 | 1.16 | -0.04 | -0.06 | -0.03 | 0.935 | 0.638 | 96.94 | 10.0 |
| 15.1 | 0.50 | 0.51 | 0.52 | 0.02 | 0.12 | 0.02 | 1.14 | 1.12 | 1.08 | -0.04 | -0.02 | -0.03 | 0.932 | 0.598 | 91.46 | 8.9 |
| 15.2 | 0.56 | 0.56 | 0.56 | 0.04 | 0.10 | 0.04 | 1.05 | 1.05 | 1.02 | -0.01 | -0.01 | -0.04 | 0.932 | 0.556 | 85.59 | 7.8 |
| 15.3 | 0.64 | 0.61 | 0.62 | 0.02 | 0.09 | 0.05 | 1.02 | 1.01 | 0.96 | 0.01 | 0.01 | -0.02 | 0.949 | 0.526 | 81.55 | 6.9 |
| 15.4 | 0.69 | 0.65 | 0.67 | 0.02 | 0.07 | 0.05 | 1.00 | 0.98 | 0.93 | 0.01 | 0.01 | 0.00 | 0.960 | 0.505 | 78.86 | 6.3 |
| 15.5 | 0.72 | 0.68 | 0.71 | 0.01 | 0.06 | 0.04 | 0.98 | 0.96 | 0.90 | 0.01 | 0.01 | 0.00 | 0.969 | 0.489 | 76.84 | 5.9 |
| 15.6 | 0.76 | 0.70 | 0.74 | 0.01 | 0.05 | 0.04 | 0.97 | 0.93 | 0.88 | 0.01 | 0.02 | 0.01 | 0.979 | 0.473 | 74.82 | 5.4 |
| 15.7 | 0.77 | 0.72 | 0.78 | -0.01 | 0.04 | 0.03 | 0.98 | 0.90 | 0.86 | 0.01 | 0.00 | 0.01 | 0.985 | 0.463 | 73.69 | 5.2 |
| 15.8 | 0.79 | 0.76 | 0.81 | 0.00 | 0.06 | 0.02 | 0.95 | 0.85 | 0.85 | -0.02 | 0.00 | 0.01 | 0.992 | 0.446 | 71.38 | 4.8 |
| 15.9 | 0.82 | 0.80 | 0.83 | 0.03 | 0.06 | 0.01 | 0.95 | 0.84 | 0.83 | -0.01 | 0.01 | 0.00 | 1.004 | 0.435 | 70.15 | 4.5 |
| 16.0 | 0.82 | 0.83 | 0.88 | 0.03 | 0.04 | 0.03 | 0.95 | 0.83 | 0.80 | 0.01 | 0.02 | -0.01 | 1.012 | 0.425 | 69.00 | 4.3 |
| 16.1 | 0.82 | 0.87 | 0.93 | 0.02 | 0.05 | 0.03 | 0.94 | 0.82 | 0.82 | 0.01 | 0.00 | 0.01 | 1.025 | 0.420 | 68.57 | 4.2 |
| 16.2 | 0.81 | 0.89 | 0.95 | 0.02 | 0.07 | 0.02 | 0.91 | 0.83 | 0.84 | 0.01 | 0.01 | 0.01 | 1.029 | 0.418 | 68.60 | 4.1 |
| 16.3 | 0.85 | 0.91 | 0.96 | 0.02 | 0.06 | 0.03 | 0.87 | 0.82 | 0.85 | 0.02 | 0.03 | 0.01 | 1.036 | 0.409 | 67.56 | 3.9 |
| 16.4 | 0.89 | 0.94 | 0.96 | 0.02 | 0.05 | 0.02 | 0.88 | 0.82 | 0.86 | 0.02 | 0.05 | 0.03 | 1.046 | 0.408 | 67.82 | 3.9 |
| 16.5 | 0.90 | 0.95 | 0.95 | 0.00 | 0.03 | -0.01 | 0.89 | 0.83 | 0.86 | 0.02 | 0.06 | 0.03 | 1.050 | 0.409 | 68.42 | 3.9 |
| 16.6 | 0.90 | 0.95 | 0.96 | -0.01 | 0.01 | -0.02 | 0.90 | 0.84 | 0.85 | 0.00 | 0.03 | -0.01 | 1.052 | 0.410 | 69.00 | 3.9 |
| 17.0 | 0.93 | 1.00 | 0.98 | 0.00 | 0.02 | 0.03 | 0.80 | 0.80 | 0.80 | 0.02 | 0.02 | -0.01 | 1.056 | 0.379 | 65.22 | 3.4 |
| 17.5 | 1.00 | 1.05 | 1.05 | 0.00 | 0.00 | 0.02 | 0.83 | 0.84 | 0.81 | 0.02 | 0.03 | 0.00 | 1.085 | 0.379 | 67.29 | 3.4 |
| 18.0 | 1.03 | 1.09 | 1.09 | 0.01 | 0.02 | 0.02 | 0.86 | 0.85 | 0.84 | 0.00 | 0.02 | -0.01 | 1.103 | 0.384 | 70.09 | 3.5 |
| 18.5 | 1.04 | 1.11 | 1.08 | 0.00 | 0.00 | 0.02 | 0.88 | 0.85 | 0.83 | 0.01 | 0.03 | 0.01 | 1.107 | 0.386 | 72.33 | 3.5 |
| 19.0 | 1.04 | 1.11 | 1.08 | -0.02 | 0.00 | 0.02 | 0.88 | 0.95 | 0.84 | 0.03 | 0.02 | 0.02 | 1.112 | 0.400 | 77.01 | 3.7 |
| 19.5 | 1.03 | 1.06 | 1.11 | -0.01 | 0.00 | 0.02 | 0.89 | 0.94 | 0.88 | 0.03 | 0.03 | 0.02 | 1.110 | 0.408 | 80.61 | 3.9 |
| 20.0 | 0.99 | 1.01 | 1.09 | -0.02 | -0.02 | 0.00 | 0.90 | 0.95 | 0.94 | -0.02 | 0.01 | 0.01 | 1.099 | 0.422 | 85.62 | 4.1 |
| 20.5 | 0.98 | 0.97 | 1.04 | 0.03 | -0.01 | 0.00 | 0.90 | 0.92 | 0.89 | -0.01 | 0.01 | 0.00 | 1.083 | 0.417 | 86.65 | 4.0 |
| 21.0 | 0.98 | 0.98 | 1.03 | -0.01 | -0.02 | -0.01 | 0.90 | 0.90 | 0.96 | 0.00 | -0.01 | 0.03 | 1.085 | 0.425 | 90.43 | 4.1 |
| 21.5 | 0.96 | 0.96 | 0.99 | -0.02 | 0.00 | 0.00 | 0.92 | 0.93 | 0.95 | 0.00 | -0.01 | 0.02 | 1.076 | 0.433 | 94.37 | 4.3 |
| 22.0 | 0.95 | 0.94 | 0.95 | 0.00 | -0.01 | -0.01 | 0.91 | 0.93 | 0.96 | -0.01 | -0.04 | 0.02 | 1.066 | 0.438 | 97.61 | 4.4 |
| 22.5 | 0.88 | 0.91 | 0.88 | 0.00 | 0.02 | 0.01 | 0.94 | 0.96 | 0.99 | 0.00 | 0.00 | -0.01 | 1.049 | 0.458 | 104.38 | 4.8 |
| 23.0 | 0.83 | 0.85 | 0.83 | 0.01 | 0.01 | 0.02 | 0.94 | 0.93 | 0.92 | 0.00 | 0.00 | 0.02 | 1.022 | 0.457 | 106.42 | 4.9 |
| 23.5 | 0.78 | 0.80 | 0.82 | -0.01 | 0.01 | 0.00 | 0.94 | 0.94 | 0.92 | 0.00 | 0.01 | 0.02 | 1.006 | 0.462 | 110.12 | 5.0 |
| 24.0 | 0.77 | 0.80 | 0.79 | -0.01 | 0.01 | -0.02 | 0.91 | 0.91 | 0.92 | -0.01 | -0.01 | 0.01 | 0.998 | 0.458 | 111.33 | 5.0 |
| 24.5 | 0.74 | 0.74 | 0.76 | -0.01 | -0.01 | -0.02 | 0.89 | 0.92 | 0.89 | 0.01 | 0.02 | 0.01 | 0.979 | 0.459 | 114.05 | 5.1 |
| 25.0 | 0.69 | 0.67 | 0.72 | 0.01 | -0.01 | -0.01 | 0.89 | 0.96 | 0.91 | 0.00 | -0.01 | 0.00 | 0.960 | 0.479 | 121.41 | 5.7 |

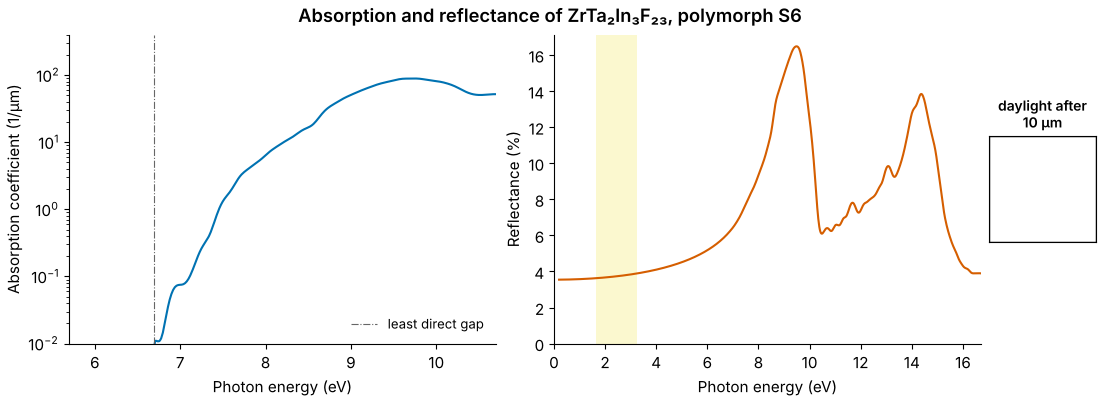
The absorption coefficient of the mean permittivity (left), and the reflectance face on as a mean over polarisations, smoothed by 0.05 eV (middle), moved up by 1.48 eV to HSE06's gap. Yellow marks the visible range. The square is the colour of daylight after 10 µm of the crystal, with no loss to reflection.

Daylight that has passed 10 µm of the crystal has the CIELAB coordinates L* 100, a* 0, b* 0, which is colourless. With no shift it has L* 100, a* 0, b* 0, which is colourless. Daylight and the eye are the CIE's standards, D65 and the observer of 1931.

These are the most prominent peaks of the mean ε₂ between bands below 17 eV, after smoothing by 0.1 eV. The shares are those of the transitions within 0.25 eV of each, by the shells on which they start and end.

| Energy (eV) | ε₂ | Largest shares |
| --- | --- | --- |
| 9.50 | 3.08 | F p → Ta d 48%, F p → F p 18% and F p → In s 15% |
| 13.98 | 2.14 | F p → Ta d 34%, F p → F p 22% and F p → In p 12% |

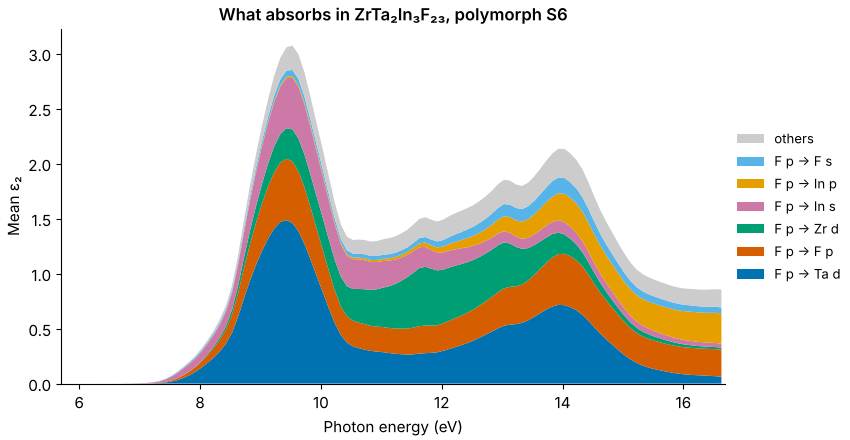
The mean ε₂, moved up by 1.48 eV to HSE06's gap, smoothed by 0.1 eV and split by the shells on which its transitions start and end. The shares are those at the coarser mesh's points, by the states' weights in the atoms' spheres.

#### Energy loss and films

A fast electron loses energy in proportion to −Im(1/ε), which peaks at a plasmon, where ε₁ passes through zero. A peak at which ε₁ stays far from zero comes from transitions between bands, and the main plasmon can lie above the range shown. Local fields, which are left out, move such peaks, and transitions above 30 eV count here only by their static part.

A free-standing film of thickness d passes the share |(1 − r²) e^(iδ) / (1 − r² e^(2iδ))|² of the light, with r = (√ε − 1)/(√ε + 1) and δ = 2π √ε d/λ. The table gives it in %, for the mean permittivity.

| Wavelength (nm) | 50 nm | 200 nm | 1000 nm |
| --- | --- | --- | --- |
| 193 | 94.4 | 83.1 | 91.1 |
| 248 | 85.4 | 83.5 | 84.5 |
| 355 | 86.1 | 89.3 | 86.0 |
| 405 | 87.8 | 85.8 | 88.4 |
| 486 | 90.2 | 93.9 | 98.7 |
| 589 | 92.6 | 100.0 | 100.0 |
| 656 | 93.8 | 98.5 | 86.4 |
| 1064 | 97.4 | 86.9 | 93.2 |
| 1550 | 98.7 | 88.4 | 98.3 |
| 2500 | 99.5 | 93.6 | 96.1 |

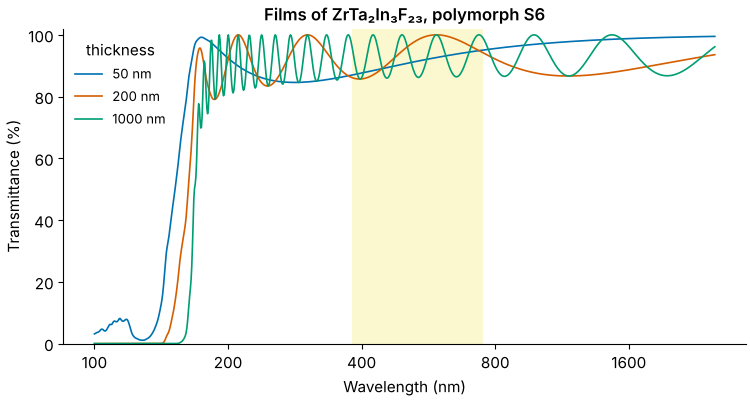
The transmittance of free-standing films of fine grains, with their interference fringes, moved up by 1.48 eV to HSE06's gap. Yellow marks the visible range.

#### Refractive index

Under the gap the principal indices are the roots of the tensor's eigenvalues, and the birefringence is the greatest less the least. The lattice's part, which lowers the index in the infrared, is left out.

| Wavelength (nm) | Least | Middle | Greatest | Mean | Birefringence |
| --- | --- | --- | --- | --- | --- |
| 193 | 1.596 | 1.630 | 1.633 | 1.620 | 0.037 |
| 248 | 1.522 | 1.547 | 1.549 | 1.539 | 0.027 |
| 355 | 1.482 | 1.502 | 1.504 | 1.496 | 0.022 |
| 405 | 1.474 | 1.494 | 1.496 | 1.488 | 0.021 |
| 486 | 1.467 | 1.486 | 1.488 | 1.480 | 0.020 |
| 589 | 1.462 | 1.480 | 1.482 | 1.475 | 0.020 |
| 656 | 1.460 | 1.478 | 1.480 | 1.473 | 0.020 |
| 1064 | 1.455 | 1.472 | 1.474 | 1.467 | 0.019 |
| 1550 | 1.453 | 1.470 | 1.472 | 1.465 | 0.019 |
| 2500 | 1.452 | 1.469 | 1.471 | 1.464 | 0.019 |
| 5000 | 1.452 | 1.469 | 1.471 | 1.464 | 0.019 |

The Abbe number is (n₅₈₉ − 1)/(n₄₈₆ − n₆₅₆) = 0.4747/0.00761 = 62. Infrared phonons and excitons, which are missing, would both lower it.

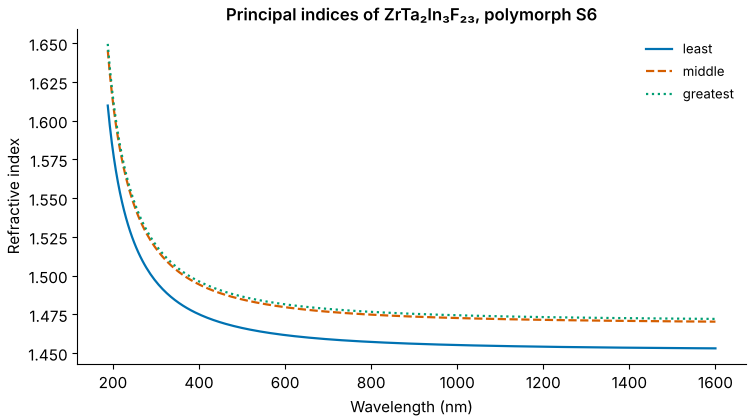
The three principal refractive indices where the crystal doesn't absorb by direct transitions, moved up by 1.48 eV to HSE06's gap. The lattice's part is left out.

Up to 5.02 eV the mean permittivity fits Sellmeier's form n² = 1.4058 + 0.7369 λ²/(λ² − 0.01447), with λ in µm, and misses by 6.4e-05 as a root mean square. From it come the group index, n − λ dn/dλ, and the dispersion of the group velocity, λ³/(2πc²) d²n/dλ². The lattice's part, which turns the dispersion negative in the infrared, is left out.

| Wavelength (nm) | Index | Group index | Dispersion (fs²/mm) |
| --- | --- | --- | --- |
| 248 | 1.539 | 1.732 | 347 |
| 355 | 1.496 | 1.568 | 157 |
| 405 | 1.488 | 1.540 | 126 |
| 486 | 1.480 | 1.515 | 96 |
| 589 | 1.475 | 1.497 | 75 |
| 656 | 1.473 | 1.491 | 65 |
| 1064 | 1.467 | 1.474 | 38 |
| 1550 | 1.465 | 1.468 | 25 |
| 2500 | 1.464 | 1.466 | 16 |

#### Error bars

Each value was found again from the coarser mesh's spectrum, and with the gap raised by its own error bar. Its error bar is the root of the sum of the two changes' squares. That covers the sampling of the Brillouin zone alone. The last column has each value with r²SCAN+rVV10's own gap, and so shows how much it hangs on the functional. Neither covers excitons, local fields or the lattice's motion.

|  | Finer mesh | Coarser mesh | Gap raised by its error bar | ± | With no shift |
| --- | --- | --- | --- | --- | --- |
| Mean electronic permittivity after the shift | 2.143 | 2.143 | 2.142 | 0.000 | 2.282 |
| Least principal permittivity | 2.108 | 2.108 | 2.107 | 0.000 | 2.241 |
| Greatest principal permittivity | 2.163 | 2.163 | 2.162 | 0.000 | 2.306 |
| Mean index at 589 nm | 1.4747 | 1.4748 | 1.4746 | 0.0001 | 1.5276 |
| Birefringence at 589 nm without local fields | 0.0199 | 0.0199 | 0.0199 | 0.0000 | 0.0237 |
| Abbe number | 62.4 | 62.3 | 62.4 | 0.0 | 44.1 |
| Energy at which absorption first reaches 1 per µm (eV) | 7.454 | 7.392 | 7.456 | 0.061 | 6.011 |
| Absorption 0.5 eV above the least direct gap (1/µm) | 0.18 | 0.34 | 0.18 | 0.16 | 0.15 |
| Absorption 1 eV above the least direct gap (1/µm) | 3.06 | 3.66 | 3.06 | 0.60 | 2.45 |
| Reflectance at 589 nm (%) | 3.68 | 3.68 | 3.68 | 0.00 | 4.36 |

The error bar of HSE06's gaps is the 0.0026 eV between its two meshes, and covers the mesh alone.

#### Limits

The shift rests on HSE06. Another hybrid can give another gap, which the error bars don't cover.

Local fields differ between the axes, so they can change the birefringence by far more than its error bar here. A self-consistent response to a field includes them, and this spectrum doesn't.

Gaussians at a few k-points give the absorption just above the edge as separate bumps, and what they spill under the least direct gap is cut from ε₂ but kept in ε₁. So the onset and any thin film's efficiency are rough.



Further known sources of error: the limited number of empty bands; the electrons' incomplete convergence.

## Carrier masses of ZrTa2In3F23 (S6)

The bands are VASP's, in r²SCAN, with a Hubbard U where the polymorph has one.

The values are those of state S6, which stands for the polymorph.

### The bands

The cell, in Å, is the one relaxed in r²SCAN+rVV10, with 58 atoms. Tensors below are in its Cartesian frame, directions in square brackets are the nearest short multiples of its vectors, within 8°, and k-points are fractions of its reciprocal vectors.

```
    5.3008     0.0103     0.0121
    0.5012     9.8683     0.1273
    2.0681     2.1193    15.6256
```

The density was found in r²SCAN without spin–orbit coupling, in VASP, with plane waves to 500 eV on a 5×3×2 mesh. rVV10, which serves the forces, is left out.

VASP printed these iterations, with the energy, its change and the residuals:

```
       N       E                     dE             d eps       ncg     rms          rms(c)
DAV:   1    -0.722302086767E+03   -0.72230E+03   -0.13551E+01 17368   0.253E+01    0.750E+01
DAV:   2    -0.722005413752E+03    0.29667E+00   -0.11573E+00 18544   0.105E+01    0.460E+01
DAV:   3    -0.722026569501E+03   -0.21156E-01   -0.52376E-01 18688   0.570E+00    0.138E+00
DAV:   4    -0.722004355582E+03    0.22214E-01   -0.14399E-01 17768   0.405E+00    0.860E-01
DAV:   5    -0.722005084235E+03   -0.72865E-03   -0.25128E-02 18680   0.104E+00    0.762E-01
DAV:   6    -0.722005892188E+03   -0.80795E-03   -0.55640E-03 17464   0.547E-01    0.674E-01
DAV:   7    -0.722005543881E+03    0.34831E-03   -0.26275E-03 14456   0.539E-01    0.142E-01
DAV:   8    -0.722005248142E+03    0.29574E-03   -0.26715E-04  7936   0.212E-01    0.702E-02
DAV:   9    -0.722005188247E+03    0.59895E-04   -0.12628E-04  7656   0.214E-01    0.290E-02
DAV:  10    -0.722005167839E+03    0.20408E-04   -0.80065E-05  7552   0.155E-01    0.215E-02
DAV:  11    -0.722005178791E+03   -0.10952E-04   -0.73784E-05  7552   0.119E-01
   1 F= -.72200518E+03 E0= -.72200518E+03  d E =-.116436E-11
```

Transport needs the bands' slopes within a few kT of each edge, which a uniform mesh smooths over where a valley is narrow. So the levels were found on an 8×4×4 mesh, and its spacing was then halved, up to three times, wherever a band bends sharply near an edge. That gave 94 distinct k-points, 68 of them on the uniform mesh. 27 valence and 13 conduction bands come within 1.2 eV of the edges, and BoltzTraP2 fitted each by a Fourier series that reaches 115 Å in real space. The density, the levels and the fit took 12180 s on 16 CPUs (AMD EPYC).

These are the levels in eV that VASP returned at those k-points, beginning with the nearest to either edge. V1 is the highest valence level and C1 the lowest conduction level.

| k | V3 | V2 | V1 | C1 | C2 | C3 |
| --- | --- | --- | --- | --- | --- | --- |
| (0.5, 0.5, 0.5) | −1.5999 | −1.5248 | −1.1272 | 4.4862 | 4.5837 | 4.7355 |
| (0, 0, 0) | −1.5999 | −1.5576 | −1.1348 | 4.1196 | 4.5833 | 4.6236 |
| (0.5, 0.5, 0) | −1.5992 | −1.5252 | −1.1273 | 4.4864 | 4.5835 | 4.7354 |
| (0.5, 0.5, 0.25) | −1.5995 | −1.5251 | −1.1273 | 4.4863 | 4.5836 | 4.7355 |
| (0, 0, 0.125) | −1.5999 | −1.5578 | −1.1349 | 4.1202 | 4.5832 | 4.6268 |
| (0.375, 0.5, 0.25) | −1.5991 | −1.5294 | −1.1285 | 4.4924 | 4.5827 | 4.7420 |
| (0.375, 0.5, 0) | −1.5991 | −1.5296 | −1.1286 | 4.4925 | 4.5827 | 4.7414 |
| (0.375, 0.5, 0.5) | −1.5998 | −1.5291 | −1.1286 | 4.4924 | 4.5829 | 4.7413 |
| (0.375, 0.5, −0.25) | −1.5997 | −1.5293 | −1.1286 | 4.4924 | 4.5829 | 4.7408 |
| (0.5, 0.25, 0.5) | −1.6023 | −1.5258 | −1.1287 | 4.4934 | 4.5821 | 4.7440 |
| (0.5, 0.25, −0.25) | −1.6020 | −1.5260 | −1.1287 | 4.4935 | 4.5821 | 4.7439 |
| (0.5, 0.25, 0) | −1.6023 | −1.5258 | −1.1288 | 4.4934 | 4.5822 | 4.7436 |
| (0.5, 0.25, 0.25) | −1.6025 | −1.5256 | −1.1288 | 4.4933 | 4.5822 | 4.7436 |
| (0.375, 0.25, 0) | −1.5998 | −1.5297 | −1.1292 | 4.4816 | 4.5846 | 4.7508 |
| (0.375, 0.25, 0.25) | −1.6004 | −1.5293 | −1.1292 | 4.4819 | 4.5848 | 4.7508 |
| (0, 0, 0.25) | −1.5996 | −1.5580 | −1.1349 | 4.1216 | 4.5833 | 4.6353 |
| (0.375, 0.25, 0.5) | −1.6005 | −1.5295 | −1.1293 | 4.4819 | 4.5847 | 4.7504 |
| (0.375, 0.25, −0.25) | −1.6001 | −1.5299 | −1.1293 | 4.4815 | 4.5845 | 4.7503 |
| (0.5, 0, 0) | −1.6051 | −1.5265 | −1.1300 | 4.5010 | 4.5804 | 4.7509 |
| (0.375, −0.25, 0) | −1.6023 | −1.5304 | −1.1301 | 4.5066 | 4.5753 | 4.7450 |
| (0.375, −0.25, 0.25) | −1.6018 | −1.5306 | −1.1301 | 4.5065 | 4.5748 | 4.7469 |
| (0.5, 0, 0.5) | −1.6044 | −1.5268 | −1.1301 | 4.5011 | 4.5804 | 4.7512 |
| (0.375, −0.25, 0.5) | −1.6020 | −1.5306 | −1.1302 | 4.5062 | 4.5749 | 4.7462 |
| (0.375, −0.25, −0.25) | −1.6025 | −1.5304 | −1.1302 | 4.5062 | 4.5754 | 4.7444 |
| (0.5, 0, 0.25) | −1.6048 | −1.5267 | −1.1302 | 4.5010 | 4.5803 | 4.7512 |
| (0.375, 0, −0.25) | −1.6024 | −1.5309 | −1.1306 | 4.4936 | 4.5781 | 4.7530 |
| (0, 0, 0.375) | −1.5992 | −1.5581 | −1.1349 | 4.1230 | 4.5833 | 4.6448 |
| (0.375, 0, 0) | −1.6028 | −1.5305 | −1.1307 | 4.4940 | 4.5785 | 4.7540 |
| (0.375, 0, 0.25) | −1.6028 | −1.5306 | −1.1308 | 4.4943 | 4.5782 | 4.7554 |
| (0.375, 0, 0.5) | −1.6023 | −1.5309 | −1.1308 | 4.4940 | 4.5779 | 4.7543 |
| (0, 0, 0.5) | −1.5991 | −1.5581 | −1.1349 | 4.1236 | 4.5833 | 4.6490 |
| (0.25, 0.25, 0) | −1.5987 | −1.5409 | −1.1313 | 4.4326 | 4.5836 | 4.7233 |
| (0.25, 0.25, 0.25) | −1.5995 | −1.5405 | −1.1314 | 4.4333 | 4.5837 | 4.7236 |
| (0.25, 0.25, 0.5) | −1.5994 | −1.5408 | −1.1314 | 4.4324 | 4.5834 | 4.7227 |
| (0.25, 0.25, −0.25) | −1.5988 | −1.5411 | −1.1314 | 4.4317 | 4.5832 | 4.7225 |
| (0.25, 0.5, 0) | −1.5994 | −1.5411 | −1.1318 | 4.5025 | 4.5772 | 4.7456 |
| (0.25, 0.5, 0.25) | −1.5993 | −1.5409 | −1.1318 | 4.5027 | 4.5772 | 4.7473 |
| (0.25, 0.5, 0.5) | −1.6000 | −1.5407 | −1.1318 | 4.5025 | 4.5778 | 4.7431 |
| (0.25, 0.5, −0.25) | −1.6000 | −1.5410 | −1.1319 | 4.5023 | 4.5778 | 4.7420 |
| (0.25, 0, 0) | −1.6000 | −1.5411 | −1.1323 | 4.4102 | 4.5764 | 4.6974 |
| (0.25, 0, −0.25) | −1.5995 | −1.5416 | −1.1323 | 4.4086 | 4.5763 | 4.7014 |
| (0.25, 0, 0.25) | −1.6000 | −1.5412 | −1.1324 | 4.4100 | 4.5755 | 4.7021 |
| (0.25, 0, 0.5) | −1.5995 | −1.5416 | −1.1324 | 4.4084 | 4.5755 | 4.7057 |
| (0.25, −0.25, −0.25) | −1.6010 | −1.5414 | −1.1327 | 4.4921 | 4.5635 | 4.7170 |
| (0.25, −0.25, 0) | −1.6009 | −1.5415 | −1.1328 | 4.4932 | 4.5627 | 4.7232 |
| (0.25, −0.25, 0.5) | −1.6005 | −1.5416 | −1.1328 | 4.4911 | 4.5626 | 4.7244 |
| (0.25, −0.25, 0.25) | −1.6004 | −1.5416 | −1.1329 | 4.4922 | 4.5616 | 4.7356 |
| (0.125, 0.25, −0.25) | −1.5992 | −1.5541 | −1.1339 | 4.3077 | 4.5824 | 4.6685 |
| (0.125, 0.25, 0) | −1.5996 | −1.5539 | −1.1340 | 4.3076 | 4.5825 | 4.6604 |
| (0.125, 0.25, 0.5) | −1.5995 | −1.5540 | −1.1340 | 4.3076 | 4.5824 | 4.6662 |
| (0.125, 0, 0) | −1.5997 | −1.5526 | −1.1341 | 4.2127 | 4.5807 | 4.6366 |
| (0.125, 0, 0.5) | −1.5989 | −1.5530 | −1.1341 | 4.2142 | 4.5806 | 4.6560 |
| (0.125, 0, −0.25) | −1.5992 | −1.5529 | −1.1341 | 4.2141 | 4.5811 | 4.6470 |
| (0.125, 0.25, 0.25) | −1.6000 | −1.5539 | −1.1341 | 4.3074 | 4.5826 | 4.6582 |
| (0.125, 0, 0.25) | −1.5995 | −1.5527 | −1.1342 | 4.2129 | 4.5801 | 4.6449 |
| (0.062, 0, −0.375) | −1.5992 | −1.5568 | −1.1346 | 4.1471 | 4.5827 | 4.6470 |
| (0.062, 0, −0.25) | −1.5994 | −1.5567 | −1.1346 | 4.1461 | 4.5829 | 4.6384 |
| (0.062, 0.125, 0.5) | −1.5992 | −1.5571 | −1.1346 | 4.1748 | 4.5830 | 4.6516 |
| (0.062, 0.125, −0.375) | −1.5992 | −1.5573 | −1.1346 | 4.1749 | 4.5830 | 4.6524 |
| (0.062, 0.125, −0.25) | −1.5994 | −1.5571 | −1.1346 | 4.1741 | 4.5830 | 4.6470 |
| (0.062, 0, 0.25) | −1.5996 | −1.5565 | −1.1347 | 4.1451 | 4.5822 | 4.6373 |
| (0.062, 0, 0.375) | −1.5992 | −1.5567 | −1.1347 | 4.1465 | 4.5824 | 4.6461 |
| (0.062, 0, 0.5) | −1.5990 | −1.5568 | −1.1347 | 4.1473 | 4.5825 | 4.6504 |
| (0.062, 0, −0.125) | −1.5997 | −1.5565 | −1.1347 | 4.1448 | 4.5828 | 4.6302 |
| (0.062, 0.125, 0) | −1.6000 | −1.5569 | −1.1347 | 4.1722 | 4.5831 | 4.6333 |
| (0.062, 0.125, 0.375) | −1.5995 | −1.5570 | −1.1347 | 4.1740 | 4.5830 | 4.6452 |
| (0.062, 0.125, −0.125) | −1.5997 | −1.5570 | −1.1347 | 4.1730 | 4.5830 | 4.6391 |
| (0.125, 0.5, 0) | −1.5998 | −1.5553 | −1.1348 | 4.5012 | 4.5596 | 4.7000 |
| (0.125, 0.5, 0.25) | −1.5998 | −1.5551 | −1.1348 | 4.5011 | 4.5601 | 4.6964 |
| (0.125, 0.5, 0.5) | −1.6002 | −1.5551 | −1.1348 | 4.5002 | 4.5611 | 4.6930 |
| (0.125, 0.5, −0.25) | −1.6002 | −1.5552 | −1.1348 | 4.5003 | 4.5607 | 4.6962 |
| (0.062, 0, 0) | −1.5999 | −1.5564 | −1.1348 | 4.1439 | 4.5825 | 4.6268 |
| (0.062, 0, 0.125) | −1.5998 | −1.5564 | −1.1348 | 4.1441 | 4.5823 | 4.6295 |
| (0.062, 0.125, 0.125) | −1.6002 | −1.5568 | −1.1348 | 4.1721 | 4.5831 | 4.6327 |
| (0.062, 0.125, 0.25) | −1.6000 | −1.5569 | −1.1348 | 4.1729 | 4.5830 | 4.6374 |
| (0.125, −0.25, 0) | −1.6005 | −1.5539 | −1.1350 | 4.3482 | 4.5702 | 4.6473 |
| (0.125, −0.25, 0.25) | −1.5999 | −1.5541 | −1.1350 | 4.3476 | 4.5702 | 4.6578 |
| (0.125, −0.25, 0.5) | −1.6000 | −1.5540 | −1.1350 | 4.3482 | 4.5711 | 4.6567 |
| (0.125, −0.25, −0.25) | −1.6005 | −1.5540 | −1.1350 | 4.3487 | 4.5713 | 4.6466 |
| (0, 0.125, 0.125) | −1.6001 | −1.5583 | −1.1351 | 4.1539 | 4.5829 | 4.6280 |
| (0, 0.125, 0.25) | −1.5998 | −1.5583 | −1.1351 | 4.1551 | 4.5830 | 4.6334 |
| (0, 0.125, 0.375) | −1.5995 | −1.5586 | −1.1351 | 4.1564 | 4.5829 | 4.6419 |
| (0, 0.125, 0.5) | −1.5993 | −1.5587 | −1.1351 | 4.1571 | 4.5827 | 4.6487 |
| (0, 0.125, −0.375) | −1.5993 | −1.5587 | −1.1351 | 4.1568 | 4.5826 | 4.6490 |
| (0, 0.125, 0) | −1.6001 | −1.5583 | −1.1352 | 4.1536 | 4.5825 | 4.6282 |
| (0, 0.125, −0.25) | −1.5996 | −1.5587 | −1.1352 | 4.1556 | 4.5824 | 4.6426 |
| (0, 0.125, −0.125) | −1.5999 | −1.5585 | −1.1352 | 4.1543 | 4.5824 | 4.6339 |
| (0, 0.25, 0) | −1.6000 | −1.5598 | −1.1355 | 4.2501 | 4.5798 | 4.6386 |
| (0, 0.25, 0.25) | −1.6001 | −1.5598 | −1.1355 | 4.2508 | 4.5804 | 4.6378 |
| (0, 0.25, 0.5) | −1.5997 | −1.5602 | −1.1355 | 4.2520 | 4.5803 | 4.6489 |
| (0, 0.25, −0.25) | −1.5997 | −1.5602 | −1.1356 | 4.2513 | 4.5797 | 4.6501 |
| (0, 0.5, 0) | −1.5995 | −1.5623 | −1.1359 | 4.4981 | 4.5373 | 4.6571 |
| (0, 0.5, 0.25) | −1.5996 | −1.5623 | −1.1360 | 4.4975 | 4.5377 | 4.6545 |
| (0, 0.5, 0.5) | −1.5998 | −1.5621 | −1.1360 | 4.4968 | 4.5383 | 4.6520 |

BoltzTraP2 returned −1.1272 eV for the valence band's top and 4.1196 eV for the conduction band's bottom. Their difference is a gap of 5.247 eV, against 5.213 eV in the run that relaxed the cell, which had rVV10 and other settings. A semilocal gap is too narrow, and a hybrid functional widens it by mixing in exact exchange. In separate runs in our DFT code, the dielectric-dependent hybrid of r²SCAN made this state's gap 4.274 eV wider than r²SCAN did, so for transport the two sides were moved that much further apart. That matters only for carriers that heat excites across it, and leaves the masses as they are.

A series can swing between its points, so 40 further k-points beside the edges were calculated and kept out of the fit:

| k | V1 calculated | V1 fitted | C1 calculated | C1 fitted |
| --- | --- | --- | --- | --- |
| (0.009, −0.007, 0.011) | −1.1348 | −1.1348 | 4.1202 | 4.1203 |
| (0.006, 0.039, −0.028) | −1.1349 | −1.1349 | 4.1231 | 4.1235 |
| (−0.024, 0.024, 0.071) | −1.1349 | −1.1349 | 4.1251 | 4.1251 |
| (−0.044, 0.102, −0.057) | −1.1353 | −1.1352 | 4.1573 | 4.1562 |
| (0.009, −0.007, 0.261) | −1.1349 | −1.1349 | 4.1223 | 4.1223 |
| (0.006, 0.039, 0.222) | −1.1349 | −1.1349 | 4.1246 | 4.1249 |
| (−0.024, 0.024, 0.321) | −1.1349 | −1.1348 | 4.1277 | 4.1278 |
| (−0.044, 0.102, 0.193) | −1.1351 | −1.1350 | 4.1585 | 4.1574 |
| (0.009, −0.007, −0.489) | −1.1349 | −1.1349 | 4.1242 | 4.1243 |
| (0.006, 0.039, 0.472) | −1.1349 | −1.1349 | 4.1270 | 4.1274 |
| (−0.024, 0.024, −0.429) | −1.1349 | −1.1349 | 4.1285 | 4.1286 |
| (−0.044, 0.102, 0.443) | −1.1350 | −1.1350 | 4.1606 | 4.1594 |
| (0.134, −0.007, 0.011) | −1.1341 | −1.1340 | 4.2261 | 4.2265 |
| (0.131, 0.039, −0.028) | −1.1340 | −1.1339 | 4.2217 | 4.2213 |
| (0.101, 0.024, 0.071) | −1.1344 | −1.1344 | 4.1813 | 4.1809 |
| (0.081, 0.102, −0.057) | −1.1345 | −1.1345 | 4.1769 | 4.1766 |
| (0.134, −0.007, 0.261) | −1.1341 | −1.1341 | 4.2263 | 4.2267 |
| (0.131, 0.039, 0.222) | −1.1341 | −1.1340 | 4.2216 | 4.2212 |
| (0.101, 0.024, 0.321) | −1.1344 | −1.1344 | 4.1825 | 4.1822 |
| (0.081, 0.102, 0.193) | −1.1345 | −1.1346 | 4.1768 | 4.1765 |
| (0.384, 0.493, 0.011) | −1.1284 | −1.1284 | 4.4912 | 4.4911 |
| (0.381, −0.461, −0.028) | −1.1286 | −1.1286 | 4.4946 | 4.4947 |
| (0.351, −0.476, 0.071) | −1.1292 | −1.1292 | 4.4968 | 4.4975 |
| (0.331, −0.398, −0.057) | −1.1302 | −1.1301 | 4.5062 | 4.5087 |
| (0.384, 0.493, 0.261) | −1.1283 | −1.1283 | 4.4912 | 4.4910 |
| (0.381, −0.461, 0.222) | −1.1286 | −1.1285 | 4.4946 | 4.4946 |
| (0.351, −0.476, 0.321) | −1.1292 | −1.1291 | 4.4967 | 4.4974 |
| (0.331, −0.398, 0.193) | −1.1301 | −1.1301 | 4.5062 | 4.5086 |
| (−0.491, 0.493, 0.011) | −1.1273 | −1.1273 | 4.4865 | 4.4865 |
| (−0.494, −0.461, −0.028) | −1.1273 | −1.1274 | 4.4865 | 4.4865 |
| (0.476, −0.476, 0.071) | −1.1274 | −1.1274 | 4.4870 | 4.4869 |
| (0.456, −0.398, −0.057) | −1.1279 | −1.1279 | 4.4907 | 4.4901 |
| (−0.491, 0.493, 0.261) | −1.1273 | −1.1273 | 4.4863 | 4.4863 |
| (−0.494, −0.461, 0.222) | −1.1273 | −1.1273 | 4.4864 | 4.4864 |
| (0.476, −0.476, 0.321) | −1.1273 | −1.1273 | 4.4869 | 4.4868 |
| (0.456, −0.398, 0.193) | −1.1278 | −1.1278 | 4.4907 | 4.4901 |
| (−0.491, 0.493, −0.489) | −1.1272 | −1.1272 | 4.4863 | 4.4863 |
| (−0.494, −0.461, 0.472) | −1.1273 | −1.1273 | 4.4864 | 4.4863 |
| (0.476, −0.476, −0.429) | −1.1274 | −1.1273 | 4.4868 | 4.4867 |
| (0.456, −0.398, 0.443) | −1.1278 | −1.1278 | 4.4906 | 4.4900 |

Over all the bands, weighted by how near each level is to its edge, the root mean square miss is 0.3 meV. The series doesn't overshoot the calculated edges.

### Valleys and band edges

A valley is a minimum of a band's distance from the gap. Minima with a barrier of under 15 meV between them count as one valley, which is placed at a point of symmetry if it holds one, and its depth is that of its lowest point. These lie within 0.3 eV of their edge. Copies are those that symmetry makes, less any that are joined in that way, and more copies or bands hold more carriers at the same energy.

| Carriers | k | Depth (eV) | Copies | Bands |
| --- | --- | --- | --- | --- |
| holes | (0.5, 0.5, 0.5) | 0.000 | 1 | 1 |
| electrons | (0, 0, 0) | 0.000 | 1 | 1 |

The highest valence band is 0.01 eV wide among the calculated points, and the lowest conduction band 0.39 eV.

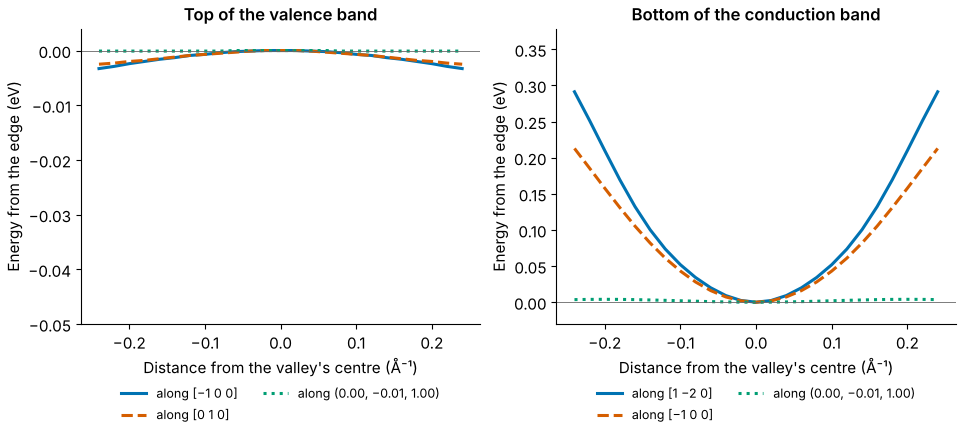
The interpolated bands of ZrTa2In3F23 (S6) near each edge, in r²SCAN, along the three principal axes of that side's conductivity. Thick lines are the band at the edge, and thin ones any of the next three that come into view. The two panels have their own scales.

The band at the holes' edge, in eV from that edge, through k = (0.5, 0.5, 0.5):

| Distance (Å⁻¹) | Along [−1 0 0] | Along [0 1 0] | Along (0.00, −0.01, 1.00) |
| --- | --- | --- | --- |
| −0.24 | −0.0033 | −0.0025 | −0.0001 |
| −0.22 | −0.0029 | −0.0023 | −0.0001 |
| −0.20 | −0.0024 | −0.0020 | −0.0001 |
| −0.18 | −0.0020 | −0.0018 | −0.0001 |
| −0.16 | −0.0016 | −0.0015 | −0.0001 |
| −0.14 | −0.0013 | −0.0012 | −0.0001 |
| −0.12 | −0.0009 | −0.0009 | −0.0001 |
| −0.10 | −0.0007 | −0.0007 | −0.0001 |
| −0.08 | −0.0004 | −0.0005 | −0.0001 |
| −0.06 | −0.0002 | −0.0003 | 0.0000 |
| −0.04 | −0.0001 | −0.0001 | 0.0000 |
| −0.02 | 0.0000 | 0.0000 | 0.0000 |
| 0.00 | 0.0000 | 0.0000 | 0.0000 |
| 0.02 | 0.0000 | 0.0000 | 0.0000 |
| 0.04 | −0.0001 | −0.0001 | 0.0000 |
| 0.06 | −0.0002 | −0.0003 | 0.0000 |
| 0.08 | −0.0004 | −0.0005 | −0.0001 |
| 0.10 | −0.0007 | −0.0007 | −0.0001 |
| 0.12 | −0.0009 | −0.0009 | −0.0001 |
| 0.14 | −0.0013 | −0.0012 | −0.0001 |
| 0.16 | −0.0016 | −0.0015 | −0.0001 |
| 0.18 | −0.0020 | −0.0018 | −0.0001 |
| 0.20 | −0.0024 | −0.0020 | −0.0001 |
| 0.22 | −0.0029 | −0.0023 | −0.0001 |
| 0.24 | −0.0033 | −0.0025 | −0.0001 |

Its rise is its mean move away from the gap at ±0.04 Å⁻¹, and a parabola has m/mₑ = 3.81 eV Å² × k² over that rise. These masses are the fitted series' at this one point, and the next section's average over all the warm carriers.

| Along | Rise (meV) | Mass (mₑ) |
| --- | --- | --- |
| [−1 0 0] | 0.10 | flat |
| [0 1 0] | 0.10 | flat |
| (0.00, −0.01, 1.00) | 0.00 | flat |

The band at the electrons' edge, in eV from that edge, through k = (0, 0, 0):

| Distance (Å⁻¹) | Along [1 −2 0] | Along [−1 0 0] | Along (0.00, −0.01, 1.00) |
| --- | --- | --- | --- |
| −0.24 | 0.2912 | 0.2128 | 0.0036 |
| −0.22 | 0.2514 | 0.1854 | 0.0039 |
| −0.20 | 0.2099 | 0.1578 | 0.0040 |
| −0.18 | 0.1694 | 0.1309 | 0.0039 |
| −0.16 | 0.1323 | 0.1053 | 0.0036 |
| −0.14 | 0.1003 | 0.0819 | 0.0031 |
| −0.12 | 0.0736 | 0.0610 | 0.0026 |
| −0.10 | 0.0519 | 0.0431 | 0.0020 |
| −0.08 | 0.0342 | 0.0280 | 0.0014 |
| −0.06 | 0.0200 | 0.0161 | 0.0008 |
| −0.04 | 0.0092 | 0.0073 | 0.0004 |
| −0.02 | 0.0024 | 0.0019 | 0.0001 |
| 0.00 | 0.0000 | 0.0000 | 0.0000 |
| 0.02 | 0.0024 | 0.0019 | 0.0001 |
| 0.04 | 0.0092 | 0.0073 | 0.0004 |
| 0.06 | 0.0200 | 0.0161 | 0.0008 |
| 0.08 | 0.0342 | 0.0280 | 0.0014 |
| 0.10 | 0.0519 | 0.0431 | 0.0020 |
| 0.12 | 0.0736 | 0.0610 | 0.0026 |
| 0.14 | 0.1003 | 0.0819 | 0.0031 |
| 0.16 | 0.1323 | 0.1053 | 0.0036 |
| 0.18 | 0.1694 | 0.1309 | 0.0039 |
| 0.20 | 0.2099 | 0.1578 | 0.0040 |
| 0.22 | 0.2514 | 0.1854 | 0.0039 |
| 0.24 | 0.2912 | 0.2128 | 0.0036 |

Its rises and masses are found in the same way.

| Along | Rise (meV) | Mass (mₑ) |
| --- | --- | --- |
| [1 −2 0] | 9.20 | 0.66 |
| [−1 0 0] | 7.30 | 0.84 |
| (0.00, −0.01, 1.00) | 0.40 | 15 |

### Effective masses

The mass that counts for conduction averages over every valley and band that the carriers occupy. With one time τ between collisions, σ = ne²τ/m, so the calculated σ/τ and n give the tensor 1/m without any knowledge of τ.

For holes at 300 K, BoltzTraP2 returned these densities and conductivities, with σ/τ in 10¹⁶ S/(m s):

| Fermi level into the band (eV) | Holes per cm³ | xx | xy | xz | yy | yz | zz |
| --- | --- | --- | --- | --- | --- | --- | --- |
| −0.310 | 1.26×10¹⁶ | 0.0000 | 0.0000 | 0.0000 | 0.0000 | 0.0000 | 0.0000 |
| −0.290 | 2.74×10¹⁶ | 0.0001 | 0.0000 | 0.0000 | 0.0000 | 0.0000 | 0.0000 |
| −0.270 | 5.94×10¹⁶ | 0.0001 | 0.0000 | 0.0000 | 0.0000 | 0.0000 | 0.0000 |
| −0.250 | 1.29×10¹⁷ | 0.0003 | 0.0000 | 0.0000 | 0.0001 | 0.0000 | 0.0000 |
| −0.230 | 2.79×10¹⁷ | 0.0007 | −0.0001 | 0.0000 | 0.0002 | 0.0000 | 0.0000 |
| −0.210 | 6.05×10¹⁷ | 0.0015 | −0.0001 | 0.0000 | 0.0004 | 0.0000 | 0.0000 |
| −0.190 | 1.31×10¹⁸ | 0.0032 | −0.0003 | 0.0000 | 0.0008 | 0.0000 | 0.0000 |
| −0.170 | 2.84×10¹⁸ | 0.0069 | −0.0006 | 0.0000 | 0.0018 | 0.0000 | 0.0000 |
| −0.150 | 6.15×10¹⁸ | 0.0150 | −0.0014 | 0.0000 | 0.0039 | 0.0000 | 0.0000 |
| −0.130 | 1.33×10¹⁹ | 0.0323 | −0.0030 | 0.0000 | 0.0084 | 0.0001 | 0.0001 |
| −0.110 | 2.86×10¹⁹ | 0.0691 | −0.0063 | 0.0000 | 0.0180 | 0.0002 | 0.0002 |
| −0.090 | 6.12×10¹⁹ | 0.1457 | −0.0133 | 0.0001 | 0.0379 | 0.0005 | 0.0005 |

Between those rows, the 1.0×10¹⁷ holes per cm³ of a net doping of 10¹⁷ have this σ/τ, in the same unit:

```
    0.000244    -0.000022     0.000000
   -0.000022     0.000064     0.000001
    0.000000     0.000001     0.000001
```

Dividing by ne²/mₑ = 0.2818, also in that unit, gives 1/m in 1/mₑ:

```
    0.00087    -0.00008     0.00000
   -0.00008     0.00023     0.00000
    0.00000     0.00000     0.00000
```

Its principal masses are over 30 along [1 0 0], over 30 along [0 1 0] and over 30 along (0.00, −0.01, 1.00). The conductivity mass of grains side by side is their harmonic mean, 2740 mₑ, which says only that the band is flat and its carriers are localised. The Fermi level lies 0.257 eV from the edge, inside the gap, where one parabolic band of free electrons would hold 1.23×10¹⁵ per cm³. The density-of-states mass is therefore (1.00×10¹⁷/1.23×10¹⁵)^(2/3) = 18.8 mₑ.

With four different tenths of the k-points left out of the fit, though never the two at the edges, the conductivity mass is 2749, 2738, 2732 and 2728. Its largest change, 10 mₑ, is taken as the error from the sampling.

For electrons at 300 K, BoltzTraP2 returned these densities and conductivities, with σ/τ in 10¹⁶ S/(m s):

| Fermi level into the band (eV) | Electrons per cm³ | xx | xy | xz | yy | yz | zz |
| --- | --- | --- | --- | --- | --- | --- | --- |
| −0.220 | 1.04×10¹⁶ | 0.0314 | −0.0009 | 0.0001 | 0.0389 | 0.0005 | 0.0001 |
| −0.200 | 2.25×10¹⁶ | 0.0680 | −0.0020 | 0.0001 | 0.0844 | 0.0011 | 0.0001 |
| −0.180 | 4.88×10¹⁶ | 0.1473 | −0.0044 | 0.0002 | 0.1829 | 0.0023 | 0.0003 |
| −0.160 | 1.06×10¹⁷ | 0.3191 | −0.0096 | 0.0005 | 0.3963 | 0.0051 | 0.0006 |
| −0.140 | 2.29×10¹⁷ | 0.6908 | −0.0208 | 0.0011 | 0.8580 | 0.0110 | 0.0014 |
| −0.120 | 4.95×10¹⁷ | 1.4939 | −0.0450 | 0.0024 | 1.8553 | 0.0237 | 0.0030 |
| −0.100 | 1.07×10¹⁸ | 3.2214 | −0.0974 | 0.0053 | 4.0008 | 0.0511 | 0.0064 |
| −0.080 | 2.29×10¹⁸ | 6.9059 | −0.2102 | 0.0113 | 8.5768 | 0.1095 | 0.0136 |
| −0.060 | 4.86×10¹⁸ | 14.6240 | −0.4514 | 0.0239 | 18.1627 | 0.2319 | 0.0280 |
| −0.040 | 1.00×10¹⁹ | 30.2218 | −0.9591 | 0.0494 | 37.5391 | 0.4792 | 0.0551 |
| −0.020 | 1.99×10¹⁹ | 59.7318 | −1.9953 | 0.0974 | 74.2246 | 0.9472 | 0.0993 |
| 0.000 | 3.69×10¹⁹ | 109.9650 | −3.9902 | 0.1781 | 136.8310 | 1.7452 | 0.1570 |
| +0.020 | 6.23×10¹⁹ | 184.3980 | −7.4906 | 0.2943 | 230.2980 | 2.9350 | 0.2119 |
| +0.040 | 9.56×10¹⁹ | 279.9130 | −12.9376 | 0.4353 | 352.3910 | 4.4863 | 0.2477 |

Between those rows, the 1.0×10¹⁷ electrons per cm³ of a net doping of 10¹⁷ have this σ/τ, in the same unit:

```
    0.3016    -0.0091     0.0005
   -0.0091     0.3746     0.0048
    0.0005     0.0048     0.0006
```

Dividing by ne²/mₑ = 0.2818, also in that unit, gives 1/m in 1/mₑ:

```
    1.070    -0.032     0.002
   -0.032     1.329     0.017
    0.002     0.017     0.002
```

Its principal masses are 0.75 along [−1 2 0], 0.94 along [1 0 0] and over 30 along (0.00, −0.01, 1.00). The conductivity mass of grains side by side is their harmonic mean, 1.25 mₑ. The Fermi level lies 0.161 eV from the edge, inside the gap, where one parabolic band of free electrons would hold 4.86×10¹⁶ per cm³. The density-of-states mass is therefore (1.00×10¹⁷/4.86×10¹⁶)^(2/3) = 1.62 mₑ.

With four different tenths of the k-points left out of the fit, though never the two at the edges, the conductivity mass is 1.241, 1.249, 1.242 and 1.245. Its largest change, 0.0077 mₑ, is taken as the error from the sampling. BoltzTraP2's four fits and sums, for both carriers, took 13 s on 4 CPUs (AMD EPYC).

Hotter carriers reach further from the edge, where a band is no longer a parabola and other valleys begin:

| Carriers | T (K) | Lightest | Middle | Heaviest | Conductivity mass | Density-of-states mass |
| --- | --- | --- | --- | --- | --- | --- |
| holes | 300 | over 30 | over 30 | over 30 | over 30 | 18.8 |
| holes | 600 | over 30 | over 30 | over 30 | over 30 | 9.97 |
| holes | 900 | over 30 | over 30 | over 30 | over 30 | 6.83 |
| electrons | 300 | 0.750 | 0.938 | over 30 | 1.25 | 1.62 |
| electrons | 600 | 0.787 | 1.05 | over 30 | 1.35 | 1.36 |
| electrons | 900 | 0.951 | 1.34 | over 30 | 1.67 | 1.31 |

### The undoped crystal

A band holds carriers as N = 2(m kT/2πħ²)^(3/2) levels at its edge would, with m the density-of-states mass above. Heat then excites nᵢ = √(N_c N_v) exp(−E_g/2kT) of each kind. The gap is 5.247 + 4.274 = 9.521 eV, with the correction from the dielectric-dependent hybrid of r²SCAN, and is kept at its value for atoms at rest. Hybrids differ in how much exact exchange they mix in, and so in the gap. In the calculation of this polymorph's optics, HSE06 widens it by 6.690 − 5.210 = 1.480 eV. That would multiply nᵢ at 300 K by exp((4.274 − 1.480) eV/2kT), which is about 2.9×10²³, and shows how uncertain nᵢ is.

| T (K) | N_c (per cm³) | N_v (per cm³) | E_g/2kT | nᵢ (per cm³) | Fermi level above the valence top (eV) |
| --- | --- | --- | --- | --- | --- |
| 300 | 5.16×10¹⁹ | 2.04×10²¹ | 184.14 | 3.47×10⁻⁶⁰ | 4.808 |
| 600 | 1.13×10²⁰ | 2.23×10²¹ | 92.07 | 5.19×10⁻²⁰ | 4.838 |
| 900 | 1.95×10²⁰ | 2.33×10²¹ | 61.38 | 1.49×10⁻⁶ | 4.856 |

### The Hall effect

With one kind of carrier alone, a Hall measurement gives n/r in place of the carriers' density n. With one time between collisions, the factor r is 1 for a single parabolic band, and departs from it where bands are warped or where light and heavy carriers conduct together. The sums were taken on a mesh of 99×49×33. For each carrier, S is the sum of v²(−∂f/∂E) along an axis, in 1/mₑ, and A is that of the slopes times the band's curvature in the plane of two axes, in 1/mₑ². For a field along axis 3, r₃ = A₁₂/(S₁S₂), and likewise for the others. None is given where the carriers would have to move along an axis with a mass over 3, since they would hop. A time that changes with energy would raise r. The fit and these sums took 22 s on 16 CPUs (AMD EPYC).

For electrons, axes 1, 2 and 3 lie along [1 −2 0], [−1 0 0] and (0.00, −0.01, 1.00).

| T (K) | Per cm³ | S₁ | S₂ | S₃ | A₂₃ | A₁₃ | A₁₂ | r₃ |
| --- | --- | --- | --- | --- | --- | --- | --- | --- |
| 300 | 10¹⁷ | 1.333 | 1.067 | 0.001925 | 0.002389 | 0.002834 | 1.423 | 1.00 |
| 300 | 10¹⁹ | 1.330 | 1.063 | 0.001726 | 0.002160 | 0.002553 | 1.415 | 1.00 |
| 300 | 10²⁰ | 1.316 | 1.030 | 6.718×10⁻⁴ | 9.350×10⁻⁴ | 0.001089 | 1.357 | 1.00 |
| 600 | 10¹⁷ | 1.269 | 0.9549 | 7.547×10⁻⁴ | 9.766×10⁻⁴ | 0.001162 | 1.250 | 1.03 |
| 600 | 10¹⁹ | 1.267 | 0.9503 | 7.091×10⁻⁴ | 9.214×10⁻⁴ | 0.001097 | 1.243 | 1.03 |
| 600 | 10²⁰ | 1.240 | 0.9034 | 4.071×10⁻⁴ | 5.446×10⁻⁴ | 6.585×10⁻⁴ | 1.173 | 1.05 |
| 900 | 10¹⁷ | 1.050 | 0.7466 | 4.717×10⁻⁴ | 4.990×10⁻⁴ | 5.989×10⁻⁴ | 0.9541 | 1.22 |
| 900 | 10¹⁹ | 1.045 | 0.7408 | 4.582×10⁻⁴ | 4.794×10⁻⁴ | 5.760×10⁻⁴ | 0.9458 | 1.22 |
| 900 | 10²⁰ | 0.9900 | 0.6860 | 3.669×10⁻⁴ | 3.359×10⁻⁴ | 4.080×10⁻⁴ | 0.8672 | 1.28 |

### Limits

A mass's error bar is its largest change when a tenth of the k-points is left out of the fit. That covers the sampling alone, and not the functional or the model. Along (0.00, −0.01, 1.00) the electrons' mass is over 3, so their motion that way would be by hopping, and band transport's values along it aren't to be believed. No Boltzmann mobility is given for holes. The holes' conductivity mass is over 3 electron masses, so they would go only about an atomic spacing between collisions, and band transport doesn't describe them. No Boltzmann mobility is given for electrons. It would need the static permittivity and the elastic constants of this cell from DFT. Whether the crystal can be doped is a question for its defects.

## Thermoelectric transport in ZrTa2In3F23 (S6)

The bands are VASP's, in r²SCAN, with a Hubbard U where the polymorph has one.

The values are those of state S6, which stands for the polymorph. The bands, and any rates of scattering, are those of the calculation of the carriers.

### From the bands alone

The Seebeck coefficient S is the mean entropy that a carrier takes with it, over its charge. It depends on how the time between collisions changes with energy, and not on its size, so with few carriers, all of one kind, the bands nearly settle it. Rigid bands are filled to each doping. Two simple models show how much it hangs on the scattering: one time for all carriers, and a rate in proportion to the density of states, as sound waves give. σ/τ is the conductivity for each second of that one time. A mean S is tr(σS)/tr σ, in which each direction counts by its conductivity, so off-diagonal terms can put it outside the three entries shown. The second model's rate can turn the sign of S, which is that model's doing and no prediction. Where heat excites about as many carriers as the doping gives, electrons and holes cancel in S, which then hangs on the gap and on the ratio of their times.

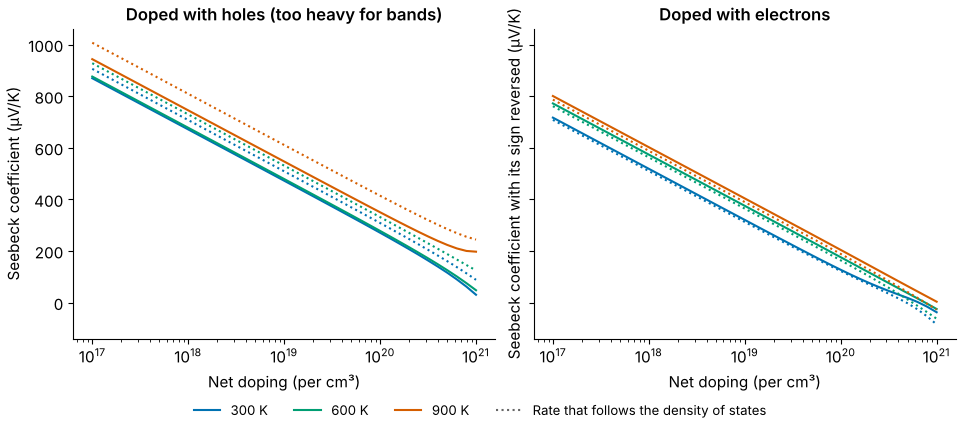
The Seebeck coefficient of ZrTa2In3F23 (S6) from its bands alone, for grains side by side. Solid lines give every carrier the same time between collisions, and dotted ones a rate of scattering in proportion to the density of states. Where the carriers are too heavy for bands, the values are only formal.

With holes, which are too heavy for band transport, so that these are formal values, BoltzTraP2's sums give the following, with S in μV/K:

| T (K) | Net doping per cm³ | Fermi level into the band (eV) | S xx | S yy | S zz | Mean S | Mean S in the second model | σ/τ (S/(m s)) |
| --- | --- | --- | --- | --- | --- | --- | --- | --- |
| 300 | 10¹⁷ | −0.257 | +871 | +865 | +870 | +870 | +906 | 1.03×10¹² |
| 300 | 3×10¹⁷ | −0.228 | +776 | +771 | +776 | +775 | +811 | 3.09×10¹² |
| 300 | 10¹⁸ | −0.197 | +672 | +667 | +672 | +671 | +707 | 1.03×10¹³ |
| 300 | 3×10¹⁸ | −0.169 | +577 | +572 | +577 | +576 | +613 | 3.08×10¹³ |
| 300 | 10¹⁹ | −0.137 | +473 | +468 | +473 | +472 | +509 | 1.02×10¹⁴ |
| 300 | 3×10¹⁹ | −0.109 | +378 | +373 | +378 | +377 | +414 | 3.05×10¹⁴ |
| 300 | 10²⁰ | −0.077 | +272 | +267 | +271 | +271 | +308 | 9.85×10¹⁴ |
| 300 | 3×10²⁰ | −0.046 | +169 | +164 | +169 | +168 | +209 | 2.69×10¹⁵ |
| 300 | 10²¹ | −0.005 | +31 | +26 | +31 | +30 | +88 | 5.97×10¹⁵ |
| 600 | 10¹⁷ | −0.518 | +878 | +870 | +913 | +876 | +928 | 5.15×10¹¹ |
| 600 | 3×10¹⁷ | −0.461 | +783 | +775 | +819 | +781 | +833 | 1.54×10¹² |
| 600 | 10¹⁸ | −0.399 | +679 | +672 | +715 | +678 | +729 | 5.15×10¹² |
| 600 | 3×10¹⁸ | −0.342 | +585 | +577 | +620 | +583 | +635 | 1.54×10¹³ |
| 600 | 10¹⁹ | −0.279 | +481 | +473 | +516 | +479 | +531 | 5.13×10¹³ |
| 600 | 3×10¹⁹ | −0.222 | +385 | +377 | +422 | +384 | +436 | 1.53×10¹⁴ |
| 600 | 10²⁰ | −0.158 | +279 | +271 | +318 | +278 | +331 | 4.94×10¹⁴ |
| 600 | 3×10²⁰ | −0.097 | +178 | +169 | +224 | +177 | +234 | 1.36×10¹⁵ |
| 600 | 10²¹ | −0.014 | +51 | +34 | +145 | +48 | +124 | 3.07×10¹⁵ |
| 900 | 10¹⁷ | −0.780 | +946 | +923 | +1360 | +943 | +1007 | 3.88×10¹¹ |
| 900 | 3×10¹⁷ | −0.695 | +852 | +828 | +1266 | +849 | +913 | 1.16×10¹² |
| 900 | 10¹⁸ | −0.601 | +748 | +725 | +1162 | +745 | +809 | 3.88×10¹² |
| 900 | 3×10¹⁸ | −0.516 | +653 | +630 | +1067 | +650 | +714 | 1.16×10¹³ |
| 900 | 10¹⁹ | −0.422 | +550 | +526 | +964 | +547 | +611 | 3.87×10¹³ |
| 900 | 3×10¹⁹ | −0.336 | +455 | +432 | +871 | +452 | +516 | 1.15×10¹⁴ |
| 900 | 10²⁰ | −0.241 | +353 | +328 | +774 | +350 | +414 | 3.76×10¹⁴ |
| 900 | 3×10²⁰ | −0.149 | +263 | +236 | +696 | +260 | +324 | 1.06×10¹⁵ |
| 900 | 10²¹ | −0.026 | +200 | +164 | +643 | +197 | +244 | 2.84×10¹⁵ |

With four different tenths of the k-points left out of the fit, the mean S at 300 K and 10¹⁹ holes per cm³ is +472.3, +472.4, +472.3 and +472.3.

With electrons, BoltzTraP2's sums give the following, with S in μV/K:

| T (K) | Net doping per cm³ | Fermi level into the band (eV) | S xx | S yy | S zz | Mean S | Mean S in the second model | σ/τ (S/(m s)) |
| --- | --- | --- | --- | --- | --- | --- | --- | --- |
| 300 | 10¹⁷ | −0.161 | −715 | −718 | −613 | −717 | −708 | 2.26×10¹⁵ |
| 300 | 3×10¹⁷ | −0.133 | −621 | −623 | −518 | −622 | −613 | 6.77×10¹⁵ |
| 300 | 10¹⁸ | −0.102 | −517 | −520 | −414 | −518 | −510 | 2.26×10¹⁶ |
| 300 | 3×10¹⁸ | −0.073 | −422 | −425 | −319 | −424 | −415 | 6.76×10¹⁶ |
| 300 | 10¹⁹ | −0.040 | −318 | −322 | −214 | −320 | −312 | 2.25×10¹⁷ |
| 300 | 3×10¹⁹ | −0.007 | −224 | −228 | −117 | −226 | −220 | 6.71×10¹⁷ |
| 300 | 10²⁰ | +0.043 | −123 | −130 | −4 | −127 | −122 | 2.20×10¹⁸ |
| 300 | 3×10²⁰ | +0.133 | −42 | −53 | +91 | −48 | −38 | 6.25×10¹⁸ |
| 300 | 10²¹ | +0.313 | +51 | +33 | −162 | +38 | +85 | 8.27×10¹⁸ |
| 600 | 10¹⁷ | −0.363 | −766 | −776 | −671 | −772 | −761 | 2.09×10¹⁵ |
| 600 | 3×10¹⁷ | −0.307 | −671 | −681 | −576 | −677 | −666 | 6.27×10¹⁵ |
| 600 | 10¹⁸ | −0.244 | −568 | −578 | −472 | −573 | −563 | 2.09×10¹⁶ |
| 600 | 3×10¹⁸ | −0.187 | −473 | −483 | −378 | −479 | −468 | 6.26×10¹⁶ |
| 600 | 10¹⁹ | −0.123 | −369 | −379 | −274 | −375 | −364 | 2.08×10¹⁷ |
| 600 | 3×10¹⁹ | −0.062 | −274 | −285 | −178 | −280 | −269 | 6.21×10¹⁷ |
| 600 | 10²⁰ | +0.016 | −169 | −181 | −77 | −176 | −164 | 2.01×10¹⁸ |
| 600 | 3×10²⁰ | +0.118 | −72 | −86 | −92 | −80 | −62 | 5.33×10¹⁸ |
| 600 | 10²¹ | +0.278 | +36 | +20 | −383 | +25 | +63 | 7.64×10¹⁸ |
| 900 | 10¹⁷ | −0.588 | −794 | −805 | −831 | −801 | −787 | 1.69×10¹⁵ |
| 900 | 3×10¹⁷ | −0.502 | −699 | −711 | −736 | −706 | −692 | 5.06×10¹⁵ |
| 900 | 10¹⁸ | −0.409 | −596 | −607 | −633 | −602 | −588 | 1.69×10¹⁶ |
| 900 | 3×10¹⁸ | −0.323 | −501 | −512 | −539 | −507 | −493 | 5.05×10¹⁶ |
| 900 | 10¹⁹ | −0.229 | −397 | −408 | −440 | −404 | −389 | 1.68×10¹⁷ |
| 900 | 3×10¹⁹ | −0.140 | −302 | −313 | −357 | −309 | −294 | 4.97×10¹⁷ |
| 900 | 10²⁰ | −0.036 | −197 | −209 | −300 | −204 | −189 | 1.57×10¹⁸ |
| 900 | 3×10²⁰ | +0.079 | −100 | −113 | −345 | −108 | −89 | 3.98×10¹⁸ |
| 900 | 10²¹ | +0.237 | +3 | −6 | −352 | −3 | +27 | 6.50×10¹⁸ |

With four different tenths of the k-points left out of the fit, the mean S at 300 K and 10¹⁹ electrons per cm³ is −319.9, −320.5, −320.0 and −319.9.

### Limits

The error bar on a Seebeck coefficient from the bands alone is its largest change when a tenth of the k-points is left out of the fit. That covers the sampling alone, and not the functional or the model. Along (0.00, −0.01, 1.00) the electrons' mass is over 3, so their motion that way would be by hopping, and band transport's values along it aren't to be believed. No power factor is given for holes. The holes' conductivity mass is over 3 electron masses, so they would go only about an atomic spacing between collisions, and band transport doesn't describe them. No power factor is given for electrons. It would need the static permittivity and the elastic constants of this cell from DFT. The holes are so heavy that they may hop, and the Seebeck coefficient of a band then doesn't apply. The bands are taken as rigid, and as they are at 0 K. Whether the crystal can be doped so far, or survives these temperatures, isn't decided here.
